# Simulated properties of Fe5Pd4O2F14, polymorph S5

The nominal charges in Fe5Pd4O2F14 are Fe +2, Pd +2, O -2 and F -1. A structure search gave the polymorphs and their orderings their names. “The learned potential” is the interatomic potential of that search. Our DFT code, like VASP, is a plane-wave DFT code. These logs supplement a report on the compound, whose other calculations supply the inputs that aren't derived here.

S5, an ordered state, as relaxed in r²SCAN+rVV10 with no U, in fractional coordinates:
Cc; a 9.505, b 5.367, c 26.418, α 90.0, β 90.2, γ 90.0
Fe 4a 0.487 0.470 0.614
Fe 4a 0.158 0.531 0.903
Fe 4a 0.151 0.499 0.685
Fe 4a 0.322 0.999 0.258
Fe 4a 0.494 0.503 0.832
Pd 4a 0.071 0.050 0.005
Pd 4a 0.321 0.701 0.509
Pd 4a 0.072 0.550 0.012
Pd 4a 0.322 0.208 0.509
O 4a 0.159 0.316 0.961
O 4a 0.484 0.684 0.557
F 4a 0.427 0.699 0.776
F 4a 0.218 0.697 0.241
F 4a 0.459 0.806 0.296
F 4a 0.353 0.775 0.083
F 4a 0.451 0.029 0.700
F 4a 0.297 0.478 0.854
F 4a 0.029 0.692 0.368
F 4a 0.113 0.304 0.123
F 4a 0.185 0.808 0.721
F 4a 0.194 0.972 0.816
F 4a 0.033 0.805 0.894
F 4a 0.116 0.806 0.149
F 4a 0.349 0.523 0.664
F 4a 0.291 0.777 0.934
Fe has 5 or 6 O/F at 1.88–2.00 Å; Pd has 2 O/F at 1.99–2.03 Å.
By those neighbours, the Fe polyhedra share corners with one another and form sheets; the Pd polyhedra share corners with one another and form isolated groups and sheets. All the bonds between cations and anions together form a three-dimensional network.

A calculation below may use another cell or other axes, or relax the structure again.

## Magnetism of Fe5Pd4O2F14, polymorph S5

These runs look for the magnetic ground state. They fix a Hubbard U, try several fillings of the open shells, and go on to compare spin orders where there are any to compare.

Starting structure, polymorph S5, as r²SCAN+rVV10 relaxed it
atoms  volume (Å³ an atom)
50     13.477

Our DFT code, linear response in r²SCAN+U, polymorph S5, in a first state, with U in = Fe 4.0 eV, Pd 4.0 eV, cell repeated 1×1×1
Crystal: 50 atoms, lattice volume = 673.830 Å³
Fe (atom 32 and its equivalents): n₀ = 5.6722, χ₀ = -0.2903 eV⁻¹, χ = -0.1176 eV⁻¹, U = 5.054 eV
Fe (atom 33 and its equivalents): n₀ = 5.6838, χ₀ = -0.3145 eV⁻¹, χ = -0.1221 eV⁻¹, U = 5.003 eV
Fe (atom 34 and its equivalents): n₀ = 5.6722, χ₀ = -0.2903 eV⁻¹, χ = -0.1176 eV⁻¹, U = 5.055 eV
Fe (atom 35 and its equivalents): n₀ = 5.6838, χ₀ = -0.3145 eV⁻¹, χ = -0.1221 eV⁻¹, U = 5.003 eV
Fe (atom 36 and its equivalents): n₀ = 5.5488, χ₀ = -0.3641 eV⁻¹, χ = -0.1170 eV⁻¹, U = 5.769 eV
Fe (atom 37 and its equivalents): n₀ = 5.5955, χ₀ = -0.7194 eV⁻¹, χ = -0.1223 eV⁻¹, U = 6.763 eV
Fe (atom 38 and its equivalents): n₀ = 5.5488, χ₀ = -0.3641 eV⁻¹, χ = -0.1170 eV⁻¹, U = 5.769 eV
Fe (atom 39 and its equivalents): n₀ = 5.5441, χ₀ = -0.3040 eV⁻¹, χ = -0.1139 eV⁻¹, U = 5.451 eV
Fe (atom 40 and its equivalents): n₀ = 5.5955, χ₀ = -0.7195 eV⁻¹, χ = -0.1223 eV⁻¹, U = 6.768 eV
Fe (atom 41 and its equivalents): n₀ = 5.5441, χ₀ = -0.3041 eV⁻¹, χ = -0.1139 eV⁻¹, U = 5.451 eV
Pd (atom 42 and its equivalents): n₀ = 9.2464, χ₀ = -0.2174 eV⁻¹, χ = -0.1107 eV⁻¹, U = 4.463 eV
Pd (atom 43 and its equivalents): n₀ = 9.2119, χ₀ = -0.2352 eV⁻¹, χ = -0.1124 eV⁻¹, U = 4.679 eV
Pd (atom 44 and its equivalents): n₀ = 9.2479, χ₀ = -0.2174 eV⁻¹, χ = -0.1122 eV⁻¹, U = 4.298 eV
Pd (atom 45 and its equivalents): n₀ = 9.0405, χ₀ = -0.1983 eV⁻¹, χ = -0.1138 eV⁻¹, U = 3.730 eV
Pd (atom 46 and its equivalents): n₀ = 9.2119, χ₀ = -0.2351 eV⁻¹, χ = -0.1124 eV⁻¹, U = 4.678 eV
Pd (atom 47 and its equivalents): n₀ = 9.2479, χ₀ = -0.2174 eV⁻¹, χ = -0.1122 eV⁻¹, U = 4.298 eV
Pd (atom 48 and its equivalents): n₀ = 9.2464, χ₀ = -0.2174 eV⁻¹, χ = -0.1108 eV⁻¹, U = 4.463 eV
Pd (atom 49 and its equivalents): n₀ = 9.0405, χ₀ = -0.1983 eV⁻¹, χ = -0.1138 eV⁻¹, U = 3.730 eV

Our DFT code, linear response in r²SCAN+U, polymorph S5, in the lowest state of the search below, with U in = Fe 5.61 eV, Pd 4.29 eV, cell repeated 1×1×1
Crystal: 50 atoms, lattice volume = 673.830 Å³
Fe (atom 32 and its equivalents): n₀ = 5.6152, χ₀ = -0.2412 eV⁻¹, χ = -0.1090 eV⁻¹, U = 4.970 eV
Fe (atom 33 and its equivalents): n₀ = 5.6150, χ₀ = -0.2438 eV⁻¹, χ = -0.1096 eV⁻¹, U = 4.973 eV
Fe (atom 34 and its equivalents): n₀ = 5.6156, χ₀ = -0.2419 eV⁻¹, χ = -0.1090 eV⁻¹, U = 4.976 eV
Fe (atom 35 and its equivalents): n₀ = 5.6152, χ₀ = -0.2439 eV⁻¹, χ = -0.1095 eV⁻¹, U = 4.979 eV
Fe (atom 36 and its equivalents): n₀ = 5.4832, χ₀ = -0.1746 eV⁻¹, χ = -0.0933 eV⁻¹, U = 4.949 eV
Fe (atom 37 and its equivalents): n₀ = 5.5807, χ₀ = -1.2327 eV⁻¹, χ = -0.1084 eV⁻¹, U = 8.425 eV
Fe (atom 38 and its equivalents): n₀ = 5.4833, χ₀ = -0.1754 eV⁻¹, χ = -0.0930 eV⁻¹, U = 5.009 eV
Fe (atom 39 and its equivalents): n₀ = 5.4830, χ₀ = -0.1748 eV⁻¹, χ = -0.0937 eV⁻¹, U = 4.921 eV
Fe (atom 40 and its equivalents): n₀ = 5.5806, χ₀ = -1.2474 eV⁻¹, χ = -0.1084 eV⁻¹, U = 8.443 eV
Fe (atom 41 and its equivalents): n₀ = 5.4833, χ₀ = -0.1767 eV⁻¹, χ = -0.0933 eV⁻¹, U = 5.013 eV
Pd (atom 42 and its equivalents): n₀ = 9.2502, χ₀ = -0.1891 eV⁻¹, χ = -0.1077 eV⁻¹, U = 3.909 eV
Pd (atom 43 and its equivalents): n₀ = 9.2243, χ₀ = -0.2035 eV⁻¹, χ = -0.1092 eV⁻¹, U = 4.185 eV
Pd (atom 44 and its equivalents): n₀ = 9.2579, χ₀ = -0.2059 eV⁻¹, χ = -0.1097 eV⁻¹, U = 4.188 eV
Pd (atom 45 and its equivalents): n₀ = 9.0451, χ₀ = -0.1831 eV⁻¹, χ = -0.1093 eV⁻¹, U = 3.629 eV
Pd (atom 46 and its equivalents): n₀ = 9.2242, χ₀ = -0.2044 eV⁻¹, χ = -0.1087 eV⁻¹, U = 4.251 eV
Pd (atom 47 and its equivalents): n₀ = 9.2581, χ₀ = -0.2061 eV⁻¹, χ = -0.1097 eV⁻¹, U = 4.191 eV
Pd (atom 48 and its equivalents): n₀ = 9.2499, χ₀ = -0.1882 eV⁻¹, χ = -0.1076 eV⁻¹, U = 3.881 eV
Pd (atom 49 and its equivalents): n₀ = 9.0450, χ₀ = -0.1831 eV⁻¹, χ = -0.1093 eV⁻¹, U = 3.629 eV



Occupation-matrix control in r²SCAN+U, polymorph S5, Fe with 6 electrons: 9 of 9 starts converged (the shell has 5 high-spin fillings), and the lowest 9 are listed. Heights are counted from the state that the search began with, which lies below them all
start                         above lowest (eV an ion)  gap (eV)  moments (μB)
↑ z2 xz yz x2-y2 xy, ↓ yz     0.0004                    0.00      O |m| 0.11 to 0.12 F |m| 0.06 to 0.13 Fe |m| 3.99 to 4.18 Pd |m| 0.09 to 0.31
↑ z2 xz yz x2-y2 xy, ↓ xy     0.0004                    0.00      O |m| 0.11 to 0.12 F |m| 0.06 to 0.13 Fe |m| 3.99 to 4.18 Pd |m| 0.09 to 0.30
↑ z2 xz yz x2-y2 xy, ↓ x2-y2  0.0004                    0.00      O |m| 0.11 to 0.12 F |m| 0.06 to 0.13 Fe |m| 3.99 to 4.18 Pd |m| 0.09 to 0.30
↑ z2 xz yz x2-y2 xy, ↓ xz     0.0028                    0.00      O |m| 0.11 to 0.12 F |m| 0.03 to 0.13 Fe |m| 3.71 to 4.20 Pd |m| 0.03 to 0.29
↑ z2 xz yz x2-y2 xy, ↓ z2     0.0046                    0.00      O |m| 0.11 to 0.14 F |m| 0.06 to 0.13 Fe |m| 3.99 to 4.18 Pd |m| 0.09 to 0.34
↑ xz yz x2-y2 xy, ↓ xz xy     0.7543                    0.00      O |m| 0.08 to 0.12 F |m| 0.04 to 0.11 Fe |m| 0.20 to 4.16 Pd |m| 0.00 to 0.06
↑ xz yz x2-y2 xy, ↓ xz yz     0.7701                    0.00      O |m| 0.08 to 0.12 F |m| 0.03 to 0.11 Fe |m| 0.22 to 4.18 Pd |m| 0.04 to 0.16
↑ xz yz xy, ↓ xz yz xy        1.9942                    0.00      Fe |m| 0.05 to 0.96 Pd |m| 0.05 to 0.19
↑ xz yz x2-y2, ↓ xz yz x2-y2  2.0183                    0.00      Fe |m| 0.01 to 0.90 Pd |m| 0.04 to 0.26

Occupation-matrix control in r²SCAN+U, polymorph S5, Pd with 9 electrons on four of the cell's eight Pd ions, over which the whole cell's energy is shared, while the others start as they last ended: 5 of 5 starts converged (the shell has 5 high-spin fillings), and the lowest 5 are listed. Heights are counted from the state that the search began with, which lies below them all
start                                  above lowest (eV an ion)  gap (eV)  moments (μB)
↑ z2 xz yz x2-y2 xy, ↓ z2 yz x2-y2 xy  0.0102                    0.00      O |m| 0.11 to 0.14 F |m| 0.06 to 0.13 Fe |m| 3.99 to 4.18 Pd |m| 0.09 to 0.34
↑ z2 xz yz x2-y2 xy, ↓ z2 xz x2-y2 xy  0.0103                    0.00      O |m| 0.11 to 0.14 F |m| 0.06 to 0.13 Fe |m| 3.99 to 4.18 Pd |m| 0.09 to 0.34
↑ z2 xz yz x2-y2 xy, ↓ z2 xz yz xy     0.0105                    0.00      O |m| 0.11 to 0.14 F |m| 0.06 to 0.13 Fe |m| 3.99 to 4.18 Pd |m| 0.09 to 0.34
↑ z2 xz yz x2-y2 xy, ↓ z2 xz yz x2-y2  0.0207                    0.00      O |m| 0.12 to 0.14 F |m| 0.07 to 0.13 Fe |m| 4.01 to 4.18 Pd |m| 0.20 to 0.34
↑ z2 xz yz x2-y2 xy, ↓ xz yz x2-y2 xy  0.0215                    0.00      O |m| 0.12 to 0.14 F |m| 0.07 to 0.13 Fe |m| 4.01 to 4.18 Pd |m| 0.20 to 0.34

Occupation-matrix control in r²SCAN+U, polymorph S5, Pd with 8 electrons on four of the cell's eight Pd ions, over which the whole cell's energy is shared, while the others start as they last ended: 12 of 12 starts converged (the shell has 10 high-spin fillings), and the lowest 10 are listed
start                               above lowest (eV an ion)  gap (eV)  moments (μB)
↑ z2 xz yz x2-y2 xy, ↓ yz x2-y2 xy  0.0000                    0.00      O |m| 0.11 to 0.12 F |m| 0.06 to 0.13 Fe |m| 3.99 to 4.18 Pd |m| 0.09 to 0.31
↑ z2 xz yz x2-y2 xy, ↓ xz x2-y2 xy  0.0000                    0.00      O |m| 0.11 to 0.12 F |m| 0.06 to 0.13 Fe |m| 3.99 to 4.18 Pd |m| 0.09 to 0.31
↑ z2 xz yz x2-y2 xy, ↓ xz yz x2-y2  0.0000                    0.00      O |m| 0.11 to 0.12 F |m| 0.06 to 0.13 Fe |m| 3.99 to 4.18 Pd |m| 0.09 to 0.31
↑ z2 xz yz x2-y2 xy, ↓ xz yz xy     0.0000                    0.00      O |m| 0.11 to 0.12 F |m| 0.06 to 0.13 Fe |m| 3.99 to 4.18 Pd |m| 0.09 to 0.31
↑ z2 xz yz x2-y2 xy, ↓ z2 xz xy     0.0000                    0.00      O |m| 0.11 to 0.12 F |m| 0.06 to 0.13 Fe |m| 3.99 to 4.18 Pd |m| 0.09 to 0.31
↑ xz yz x2-y2 xy, ↓ xz yz x2-y2 xy  0.0005                    0.00      O |m| 0.11 to 0.12 F |m| 0.06 to 0.13 Fe |m| 3.99 to 4.18 Pd |m| 0.09 to 0.31
↑ z2 xz yz x2-y2 xy, ↓ z2 x2-y2 xy  0.0103                    0.00      O |m| 0.11 to 0.14 F |m| 0.06 to 0.13 Fe |m| 3.99 to 4.18 Pd |m| 0.09 to 0.34
↑ z2 xz yz x2-y2 xy, ↓ z2 yz x2-y2  0.0207                    0.00      O |m| 0.12 to 0.14 F |m| 0.07 to 0.13 Fe |m| 4.01 to 4.18 Pd |m| 0.20 to 0.34
↑ z2 xz yz x2-y2 xy, ↓ z2 yz xy     0.0207                    0.00      O |m| 0.12 to 0.14 F |m| 0.07 to 0.13 Fe |m| 4.01 to 4.18 Pd |m| 0.20 to 0.34
↑ z2 xz yz x2-y2 xy, ↓ z2 xz x2-y2  0.0207                    0.00      O |m| 0.12 to 0.14 F |m| 0.07 to 0.13 Fe |m| 4.01 to 4.18 Pd |m| 0.20 to 0.34

U-ramping in r²SCAN+U, polymorph S5
share of U  E (eV)         gap (eV)
0           -125697.41912  0.0
0.1         -125694.38476  0.0
0.2         -125691.41604  0.0
0.4         -125685.6643   0.0
0.6         -125680.17045  0.0
0.8         -125674.94091  0.0
1           -125669.997    0.0

The routes to the ground state at that U, polymorph S5. Each is named for its start, which the run is free to leave. The fillings tried have the nominal charge's count of electrons, or one within an electron of it. Where none of them beat the state that the search began with, an element's lowest filling is that state's
route                          E (eV)         gap (eV)  moments (μB)
lowest of all                  -125670.02467  0.0       O +0.12,+0.12,+0.11,+0.11 F |m| 0.06 to 0.13 Fe |m| 3.99 to 4.18 Pd -0.14,-0.09,-0.30,+0.29,-0.09,-0.14,-0.31,+0.29
each element's lowest filling  -125669.98364  0.0       O +0.14,+0.12,+0.11,+0.12 F |m| 0.06 to 0.13 Fe |m| 3.99 to 4.18 Pd +0.21,-0.09,-0.24,+0.29,-0.20,-0.14,-0.31,+0.34
Our code's search              -125670.02342  0.0       O +0.12,+0.11,+0.12,+0.11 F |m| 0.06 to 0.13 Fe |m| 3.99 to 4.18 Pd -0.14,-0.09,-0.30,+0.29,-0.09,-0.30,-0.14,+0.29
U-ramping                      -125669.997    0.0       O +0.11,+0.11,+0.11,+0.11 F |m| 0.06 to 0.13 Fe |m| 3.99 to 4.18 Pd -0.23,-0.08,-0.23,+0.29,-0.08,-0.24,-0.23,+0.29

Unlike fillings after relaxation of the cell and atoms in r²SCAN+U+D4, polymorph S5. The spin orders are calculated on filling 1
state      atoms  volume (Å³ an atom)  space group  E (eV)         gap (eV)  moments (μB)
filling 1  50     14.186               P-1          -125674.40197  0.278     F |m| 0.10 to 0.13 Fe |m| 3.98 to 4.21 Pd -0.49,-0.43,-0.33,+0.64,-0.43,-0.49,-0.33,+0.64
filling 2  50     14.141               P1           -125674.38447  0.0       O +0.09,+0.10,+0.10,+0.09 F |m| 0.08 to 0.13 Fe |m| 3.98 to 4.21 Pd -0.48,+0.38,-0.33,-0.63,-0.43,-0.20,-0.20,+0.64
filling 3  50     13.638               Cc           -125667.20567  0.0       O +0.12,+0.08,+0.12,+0.08 F |m| 0.03 to 0.12 Fe |m| 0.02 to 4.11 Pd -0.02,-0.03,-0.22,+0.16,-0.03,-0.22,-0.02,+0.16

The same in HSE06+D4, polymorph S5
state      E (eV)         gap (eV)  moments (μB)
filling 1  -125498.42545  0.0       O +0.16,+0.14,+0.13,+0.16 F |m| 0.06 to 0.16 Fe |m| 0.94 to 4.15 Pd -0.08,-0.11,-0.06,+0.43,+0.06,-0.03,-0.29,-0.50
filling 2  -125504.62641  0.0       O +0.13,+0.16,+0.16,+0.14 F |m| 0.09 to 0.16 Fe |m| 3.91 to 4.17 Pd -0.29,+0.06,-0.16,-0.52,-0.13,-0.05,-0.05,+0.41
filling 3  -125497.74997  0.0       O +0.14,+0.11,+0.13,+0.10 F |m| 0.05 to 0.13 Fe |m| 0.12 to 4.06 Pd -0.02,+0.01,-0.02,+0.01,-0.01,-0.00,-0.00,+0.01

The primitive cell to which the supercells and wavevectors below refer, and its spins, polymorph S5
a =   0.0155  -5.4222  -0.0330  (Å; length 5.422)
b =  -4.7867   2.7248   0.0354  (Å; length 5.508)
c =   0.2091  -0.1629 -27.3748  (Å; length 27.376)
element  fractional position   moment (μB)
Fe       0.0139 0.9578 0.6135  +3.99
Fe       0.6294 0.3298 0.9038  +3.99
Fe       0.9502 0.9562 0.1136  +3.98
Fe       0.6925 0.3313 0.4036  +3.98
Fe       0.6567 0.3006 0.6850  +4.19
Fe       0.3213 0.6438 0.2586  +4.21
Fe       0.6482 0.2992 0.1849  +4.19
Fe       0.9867 0.9870 0.8323  +4.19
Fe       0.3217 0.6438 0.7586  +4.21
Fe       0.9944 0.9883 0.3324  +4.19
Pd       0.0040 0.1443 0.0031  -0.49
Pd       0.6398 0.6414 0.5096  -0.43
Pd       0.5050 0.1468 0.0117  -0.33
Pd       0.1358 0.6422 0.5075  +0.64
Pd       0.0033 0.6463 0.0077  -0.43
Pd       0.6391 0.1434 0.5141  -0.49
Pd       0.1381 0.1409 0.5056  -0.33
Pd       0.5073 0.6456 0.0096  +0.64

The order that is called the lowest from here on, polymorph S5
dduuuududddddddddd in 100/010/001

Orders of polymorph S5 that are left out of that ranking and of the fit
supercell    spins                                 above parallel (meV a primitive cell)  why
200/010/001  udduuduuduuuuuuduuduudududdudddddudd  -203.608                               A shell's filling changed, in it or in its cell's parallel start.

The lowest order after its own relaxation in r²SCAN+U+D4, polymorph S5
state         atoms  volume (Å³ an atom)  space group  E (eV)         gap (eV)  moments (μB)
lowest order  50     14.363               P-1          -125674.93169  0.0       O -0.16,-0.16,+0.08,+0.08 F |m| 0.00 to 0.13 Fe |m| 3.99 to 4.18 Pd -0.63,-0.24,-0.25,-0.76,-0.24,-0.63,-0.25,-0.76



Our DFT code, the lowest of the runs with spin–orbit coupling, polymorph S5. Fully relativistic potentials give this energy a zero of its own
Magnetization: |M| = 0.6442 μB,  M = (+0.4907, -0.0299, +0.4163) μB
E sigma→0 (E₀):  -125599.573801 eV
--- Hubbard shell moments (per corrected site; Tr N in electrons; μ in μ_B) ---
  shell 0 (Fe): Tr N=5.5927  μ_S=(-3.0642, +0.0004, -3.0634)  μ_L=(-0.0084, +0.0003, -0.0060)  μ=(-3.0726, +0.0008, -3.0694)
  shell 1 (Fe): Tr N=5.5834  μ_S=(-3.0699, +0.0004, -3.0690)  μ_L=(-0.0085, +0.0013, -0.0070)  μ=(-3.0784, +0.0017, -3.0760)
  shell 2 (Fe): Tr N=5.5791  μ_S=(+3.0718, -0.0001, +3.0726)  μ_L=(+0.0100, +0.0041, +0.0060)  μ=(+3.0818, +0.0040, +3.0786)
  shell 3 (Fe): Tr N=5.5829  μ_S=(+3.0697, +0.0004, +3.0700)  μ_L=(+0.0121, +0.0036, +0.0067)  μ=(+3.0818, +0.0040, +3.0767)
  shell 4 (Fe): Tr N=5.4874  μ_S=(+3.1331, +0.0001, +3.1330)  μ_L=(+0.0052, +0.0003, +0.0050)  μ=(+3.1383, +0.0003, +3.1380)
  (the other shells' lines are left out)

On the structure relaxed in HSE06+D4, polymorph S5 (50 atoms, P1, 13.281 Å³ an atom). The gaps are between the points of a coarse k-mesh, and so are upper limits
method and order          E (eV)         gap (eV)  net moment (μB)  moments (μB)
HSE06+D4, lowest order    -125505.16414  0.0       -1.56            O -0.14,-0.13,+0.12,+0.12 F |m| 0.00 to 0.15 Fe |m| 3.93 to 4.08 Pd -0.06,+0.01,-0.10,-0.53,+0.01,-0.06,-0.10,-0.53
HSE06+D4, parallel spins  -125503.95387  0.0       51.56            O +0.16,+0.16,+0.16,+0.16 F |m| 0.16 to 0.17 Fe |m| 3.96 to 4.13 Pd +0.13,+0.02,+0.13,+0.59,+0.02,+0.13,+0.13,+0.59
runs in which some moments turned over or changed size, to under a third, and which so ended in another state than they started in: that relaxation

The lowest order's own cell after that relaxation, and its moments over 0.3 μB, polymorph S5. Some moments turned over or were lost in that relaxation, so this is no longer the lowest order
a =   0.0027  -5.3104  -0.0115  (Å; length 5.310)
b =  -4.6869   2.6577   0.0150  (Å; length 5.388)
c =   0.1520  -0.0546 -26.6889  (Å; length 26.689)
element  fractional position   moment (μB)
Fe       0.0125 0.9558 0.6120  -3.94
Fe       0.6289 0.3305 0.9039  -3.94
Fe       0.9455 0.9578 0.1153  +3.94
Fe       0.6970 0.3296 0.4009  +3.93
Fe       0.6571 0.3010 0.6877  +4.09
Fe       0.3218 0.6438 0.2578  +0.88
Fe       0.6488 0.3040 0.1871  -0.87
Fe       0.9878 0.9847 0.8325  +0.85
Fe       0.3234 0.6450 0.7619  -0.85
Fe       0.9948 0.9839 0.3293  -0.88
Pd       0.1404 0.6427 0.5070  -0.53
Pd       0.5015 0.6453 0.0092  -0.53

Our DFT code, HSE06+D4, polymorph S5: the lowest order once more, with slower mixing, since none of the final hybrid runs ended in it. It is on the structure that r²SCAN+U+D4 relaxed, at 500 eV and on a 3×3×1 k-mesh
It didn't reach self-consistency.

### Limits

An order is the lowest only among the collinear ones that were tried, and on the one state of the open shells that they started from. Any temperature is for classical spins with fitted couplings. For an open f shell that isn't half filled, those leave out the shell's large anisotropy, and the temperature is no prediction.

## Thermal expansion and heat capacity of polymorph S5

The phonons here are calculated in the learned interatomic potential that was used for the structure search.

A harmonic crystal doesn't expand. A real one does because its frequencies change with strain, so that straining it can lower the phonons' free energy at the cost of some elastic energy. Two routes are taken. The first expands to first order about the static structure, which gives every direction. The second finds the least of the free energy over several volumes, which also gives the bulk modulus against temperature, but it keeps the static shape of the cell at each volume. Neither includes the change of frequency that the phonons' own amplitudes bring.

### Polymorph S5

The structure (Cc, 50 atoms) was taken from DFT and relaxed again in the learned potential, since phonons need a structure at rest in the forces that are used. Its volume went from 13.477 to 13.958 Å³ per atom, a change of 3.6%, and the furthest that an atom moved within the cell was 0.187 Å. The conventional cell is then a = 9.515, b = 5.371 and c = 27.313 Å, with α = 90.0°, β = 90.9° and γ = 90.0°.

The force constants come from moving each of the 50 atoms of the primitive cell by ±0.02 Å along three axes, in a supercell of 2900 atoms whose shortest repeat is 36.0 Å. On a mesh of 12×12×2 wave vectors, which avoids Γ, the frequencies reach 19.70 THz and average 8.52 THz. The lowest is 0.26 THz, so none is imaginary.

The mesh's modes are spread as follows, per atom of the crystal. Each mode is divided among the elements by their shares of its kinetic energy.

| Frequency (THz) | All | O | F | Fe | Pd |
| --- | --- | --- | --- | --- | --- |
| 0.00 to 0.66 | 0.0031 | 0.0001 | 0.0008 | 0.0008 | 0.0013 |
| 0.66 to 1.31 | 0.0235 | 0.0009 | 0.0059 | 0.0056 | 0.0111 |
| 1.31 to 1.97 | 0.0825 | 0.0031 | 0.0255 | 0.0203 | 0.0337 |
| 1.97 to 2.63 | 0.1222 | 0.0030 | 0.0525 | 0.0337 | 0.0330 |
| 2.63 to 3.28 | 0.1617 | 0.0021 | 0.0845 | 0.0309 | 0.0441 |
| 3.28 to 3.94 | 0.2228 | 0.0031 | 0.1034 | 0.0277 | 0.0885 |
| 3.94 to 4.60 | 0.1724 | 0.0022 | 0.1005 | 0.0253 | 0.0443 |
| 4.60 to 5.25 | 0.1753 | 0.0017 | 0.1045 | 0.0280 | 0.0410 |
| 5.25 to 5.91 | 0.1779 | 0.0014 | 0.1125 | 0.0334 | 0.0306 |
| 5.91 to 6.57 | 0.2096 | 0.0016 | 0.1345 | 0.0414 | 0.0321 |
| 6.57 to 7.22 | 0.1969 | 0.0015 | 0.1243 | 0.0339 | 0.0373 |
| 7.22 to 7.88 | 0.1419 | 0.0020 | 0.0830 | 0.0206 | 0.0364 |
| 7.88 to 8.54 | 0.0919 | 0.0015 | 0.0566 | 0.0218 | 0.0119 |
| 8.54 to 9.19 | 0.1032 | 0.0012 | 0.0694 | 0.0294 | 0.0031 |
| 9.19 to 9.85 | 0.0440 | 0.0004 | 0.0264 | 0.0162 | 0.0010 |
| 9.85 to 10.51 | 0.0903 | 0.0011 | 0.0464 | 0.0415 | 0.0013 |
| 10.51 to 11.16 | 0.0704 | 0.0004 | 0.0289 | 0.0404 | 0.0007 |
| 11.16 to 11.82 | 0.0757 | 0.0004 | 0.0198 | 0.0552 | 0.0002 |
| 11.82 to 12.48 | 0.0347 | 0.0003 | 0.0093 | 0.0250 | 0.0001 |
| 12.48 to 13.13 | 0.0525 | 0.0207 | 0.0282 | 0.0019 | 0.0018 |
| 13.13 to 13.79 | 0.1337 | 0.0482 | 0.0689 | 0.0094 | 0.0072 |
| 13.79 to 14.45 | 0.0892 | 0.0050 | 0.0717 | 0.0115 | 0.0010 |
| 14.45 to 15.10 | 0.1203 | 0.0362 | 0.0684 | 0.0086 | 0.0071 |
| 15.10 to 15.76 | 0.1562 | 0.0297 | 0.1033 | 0.0158 | 0.0074 |
| 15.76 to 16.42 | 0.0481 | 0.0018 | 0.0398 | 0.0049 | 0.0015 |
| 17.07 to 17.73 | 0.0164 | 0.0002 | 0.0137 | 0.0024 | 0.0000 |
| 17.73 to 18.39 | 0.0481 | 0.0009 | 0.0420 | 0.0051 | 0.0000 |
| 18.39 to 19.04 | 0.0557 | 0.0019 | 0.0486 | 0.0051 | 0.0001 |
| 19.04 to 19.70 | 0.0799 | 0.0673 | 0.0066 | 0.0039 | 0.0021 |

#### Heat capacity and entropy

With x = hν/kT, a mode adds k·x²eˣ/(eˣ − 1)² to the heat capacity, k[x/(eˣ − 1) − ln(1 − e⁻ˣ)] to the entropy, and hν/2 + kT ln(1 − e⁻ˣ) to the free energy. These are averaged over the mesh, and given per atom. The mean square frequency is 97.16 THz², which corresponds to a Debye temperature of (h/k)·√(5⟨ν²⟩/3) = 611 K.

| T (K) | Free energy (meV) | Energy (meV) | Entropy (k) | Cv (k) | Cv (J/(g K)) |
| --- | --- | --- | --- | --- | --- |
| 0 | 52.85 | 52.85 | 0.0000 | 0.0000 | 0.0000 |
| 30 | 52.80 | 52.99 | 0.0707 | 0.1841 | 0.0382 |
| 40 | 52.71 | 53.21 | 0.1437 | 0.3349 | 0.0694 |
| 50 | 52.55 | 53.57 | 0.2361 | 0.4995 | 0.1035 |
| 75 | 51.75 | 55.08 | 0.5157 | 0.8994 | 0.1864 |
| 100 | 50.31 | 57.40 | 0.8227 | 1.2412 | 0.2573 |
| 125 | 48.21 | 60.39 | 1.1312 | 1.5248 | 0.3160 |
| 150 | 45.44 | 63.94 | 1.4306 | 1.7593 | 0.3646 |
| 200 | 38.06 | 72.32 | 1.9881 | 2.1104 | 0.4374 |
| 250 | 28.40 | 81.96 | 2.4861 | 2.3458 | 0.4862 |
| 300 | 16.71 | 92.43 | 2.9288 | 2.5053 | 0.5193 |
| 350 | 3.23 | 103.47 | 3.3238 | 2.6158 | 0.5422 |
| 400 | −11.87 | 114.92 | 3.6785 | 2.6945 | 0.5585 |
| 450 | −28.42 | 126.66 | 3.9994 | 2.7521 | 0.5704 |
| 500 | −46.29 | 138.62 | 4.2916 | 2.7952 | 0.5793 |
| 600 | −85.56 | 162.98 | 4.8069 | 2.8540 | 0.5915 |
| 700 | −128.93 | 187.75 | 5.2498 | 2.8910 | 0.5992 |
| 800 | −175.88 | 212.77 | 5.6376 | 2.9156 | 0.6043 |
| 900 | −225.97 | 237.97 | 5.9821 | 2.9329 | 0.6079 |
| 1000 | −278.88 | 263.30 | 6.2917 | 2.9453 | 0.6105 |

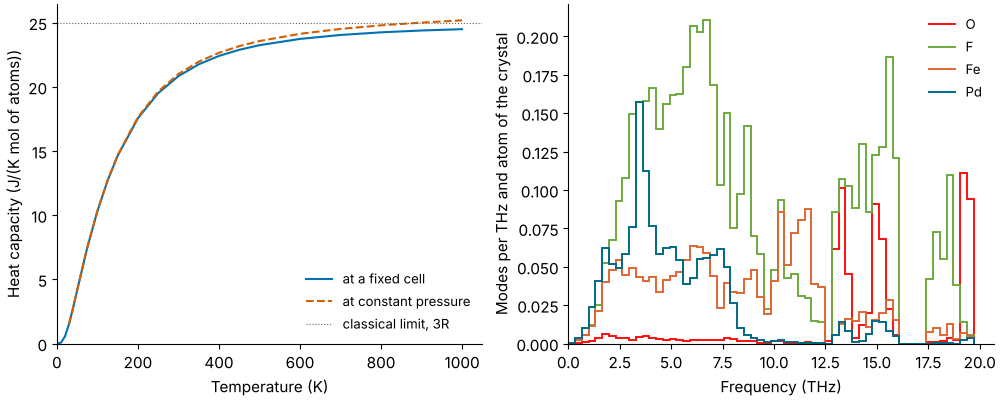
The lattice's heat capacity in S5 (left), and the density of the phonons from which it comes, divided among the elements by their shares of each mode's kinetic energy (right).

#### Stiffness

The cell was strained by ±0.6% in each of the six Voigt directions, with shears as engineering strains, and its atoms were relaxed each time. x, y and z are the Cartesian axes in which the conventional cell's unit vectors are a = (−1.000, 0.000, 0.006), b = (0.000, 1.000, 0.000), c = (0.010, 0.000, −1.000). Stresses are in GPa, and positive in tension.

| Strain | xx | yy | zz | yz | xz | xy | Energy (meV/atom) | Largest shift (Å) |
| --- | --- | --- | --- | --- | --- | --- | --- | --- |
| +xx | 0.479 | 0.204 | 0.035 | 0.000 | 0.000 | 0.000 | 0.127 | 0.028 |
| −xx | −0.496 | −0.215 | −0.036 | 0.000 | 0.003 | 0.000 | 0.130 | 0.027 |
| +yy | 0.205 | 0.615 | 0.068 | 0.000 | 0.030 | 0.000 | 0.163 | 0.022 |
| −yy | −0.214 | −0.642 | −0.073 | 0.000 | −0.030 | 0.000 | 0.168 | 0.021 |
| +zz | 0.034 | 0.068 | 0.253 | 0.000 | 0.060 | 0.000 | 0.068 | 0.022 |
| −zz | −0.037 | −0.072 | −0.254 | 0.000 | −0.059 | 0.000 | 0.066 | 0.022 |
| +yz | −0.001 | 0.001 | 0.000 | 0.148 | 0.001 | 0.053 | 0.040 | 0.019 |
| −yz | −0.001 | 0.001 | 0.000 | −0.148 | 0.001 | −0.053 | 0.040 | 0.019 |
| +xz | −0.002 | 0.030 | 0.061 | 0.000 | 0.190 | 0.000 | 0.051 | 0.015 |
| −xz | 0.002 | −0.030 | −0.058 | 0.000 | −0.189 | 0.000 | 0.051 | 0.016 |
| +xy | −0.001 | 0.000 | 0.000 | 0.053 | 0.000 | 0.180 | 0.048 | 0.012 |
| −xy | −0.001 | 0.000 | 0.000 | −0.053 | 0.000 | −0.180 | 0.048 | 0.012 |

Each column of the stiffness is the difference between two such stresses over 0.012. So C₁₁ = (0.479 − (−0.496))/0.012 = 81.3 GPa. Making the matrix symmetric and giving it the relaxed structure's symmetry changes no entry by more than 0.1 GPa.

| C (GPa) | xx | yy | zz | yz | xz | xy |
| --- | --- | --- | --- | --- | --- | --- |
| xx | 81.3 | 34.9 | 5.9 | 0.0 | −0.3 | 0.0 |
| yy | 34.9 | 104.8 | 11.7 | 0.0 | 5.0 | 0.0 |
| zz | 5.9 | 11.7 | 42.2 | 0.0 | 9.9 | 0.0 |
| yz | 0.0 | 0.0 | 0.0 | 24.7 | 0.0 | 8.9 |
| xz | −0.3 | 5.0 | 9.9 | 0.0 | 31.6 | 0.0 |
| xy | 0.0 | 0.0 | 0.0 | 8.9 | 0.0 | 29.9 |

Its least eigenvalue is 18.1 GPa, so it resists every strain. Its inverse is the compliance S, and one over the sum of S's upper left nine entries is the static bulk modulus under even pressure, 27.6 GPa.

#### Grüneisen parameters

The force constants were calculated again in each of the twelve strained cells. A mode with eigenvector e and angular frequency ω then has γᵢ = −⟨e|∂D/∂εᵢ|e⟩/(2ω²) = −∂ln ω/∂εᵢ, where D is the dynamical matrix, and its volume parameter is the mean of γ along x, y and z. The optical modes at Γ are these. Each tensor is given the relaxed structure's symmetry, since a supercell can have less. Modes within 0.005 THz share their mean. No separate long-range electric term is added to the phonons, so the splitting of longitudinal from transverse optical modes is missing at Γ and rough near it.

| Mode | THz | Mostly | γ xx | γ yy | γ zz | γ volume |
| --- | --- | --- | --- | --- | --- | --- |
| 4 | 0.78 | Pd 71% | 2.43 | 0.73 | 1.53 | 1.56 |
| 5 | 0.81 | Fe 49% | 0.73 | 1.39 | −0.41 | 0.57 |
| 6 | 0.83 | Pd 69% | 1.99 | −0.51 | 1.83 | 1.10 |
| 7 | 0.84 | F 47% | −0.07 | 0.47 | −0.67 | −0.09 |
| 8 | 0.96 | Pd 72% | 0.14 | 0.50 | 0.56 | 0.40 |
| 9 | 1.43 | Pd 43% | 1.33 | 0.49 | 0.31 | 0.71 |
| 10 | 1.61 | F 50% | −0.87 | −0.55 | −0.62 | −0.68 |
| 11 | 1.74 | F 46% | 0.30 | −0.22 | 0.30 | 0.12 |
| 12 | 2.01 | F 61% | 3.17 | 0.64 | 2.85 | 2.22 |
| 13 | 2.08 | F 48% | 0.60 | 0.67 | 0.47 | 0.58 |
| 14 | 2.14 | F 62% | 0.63 | 0.48 | 0.71 | 0.61 |
| 15 | 2.22 | F 59% | 0.80 | 0.99 | 1.06 | 0.95 |
| 16 | 2.63 | F 62% | 1.66 | 0.39 | 2.36 | 1.47 |
| 17 | 2.70 | F 69% | 1.76 | −0.22 | 2.14 | 1.23 |
| 18 | 2.90 | F 88% | 1.84 | 3.80 | 4.30 | 3.31 |
| 19 | 2.95 | F 91% | 2.30 | 4.31 | 3.79 | 3.47 |
| 20 | 3.01 | F 70% | 1.39 | 0.32 | 2.29 | 1.33 |
| 21 | 3.04 | F 83% | 1.84 | −0.36 | 2.74 | 1.41 |
| 22 | 3.06 | F 86% | 2.61 | −0.14 | 2.76 | 1.74 |
| 23 | 3.21 | F 85% | 0.29 | 0.75 | 2.38 | 1.14 |
| 24 | 3.30 | F 79% | 0.63 | 1.45 | 2.06 | 1.38 |
| 25 | 3.42 | Pd 75% | 0.62 | 0.70 | 0.05 | 0.46 |
| 26 | 3.48 | F 68% | 2.03 | 0.72 | 0.88 | 1.21 |
| 27 | 3.48 | F 67% | 2.03 | 0.72 | 0.88 | 1.21 |
| 28 | 3.51 | Pd 76% | 0.37 | 0.61 | 0.08 | 0.35 |
| 29 | 3.54 | Pd 85% | 0.65 | 0.31 | 0.47 | 0.48 |
| 30 | 3.66 | Pd 61% | 0.99 | 0.39 | 0.80 | 0.72 |
| 31 | 3.71 | F 70% | 1.83 | 0.09 | −0.58 | 0.45 |
| 32 | 3.78 | Pd 59% | 0.48 | −0.23 | −0.21 | 0.01 |
| 33 | 3.81 | Pd 54% | 0.76 | 0.36 | 0.45 | 0.52 |
| 34 | 3.87 | Pd 86% | 3.16 | 1.39 | 0.18 | 1.58 |
| 35 | 3.91 | Pd 83% | 2.74 | 1.28 | 0.31 | 1.45 |
| 36 | 3.98 | F 58% | 1.92 | 0.93 | 1.39 | 1.41 |
| 37 | 4.25 | F 62% | 0.80 | 1.50 | 0.69 | 1.00 |
| 38 | 4.26 | F 69% | 0.60 | 0.77 | 1.58 | 0.99 |
| 39 | 4.33 | F 63% | 0.65 | 1.49 | 0.65 | 0.93 |
| 40 | 4.47 | Pd 49% | 1.35 | 1.03 | 0.85 | 1.08 |
| 41 | 4.67 | F 89% | −0.18 | 0.12 | 2.41 | 0.78 |
| 42 | 4.69 | F 52% | 0.80 | 0.60 | 1.55 | 0.98 |
| 43 | 4.94 | F 61% | 1.16 | 0.43 | 0.09 | 0.56 |
| 44 | 5.13 | F 81% | 0.05 | −0.61 | 1.62 | 0.35 |
| 45 | 5.15 | Pd 52% | 1.07 | 1.02 | 0.17 | 0.75 |
| 46 | 5.17 | F 74% | 0.53 | 0.02 | 1.42 | 0.66 |
| 47 | 5.19 | F 78% | 0.66 | −0.03 | 0.43 | 0.36 |
| 48 | 5.21 | F 67% | 0.63 | 0.20 | 0.54 | 0.45 |
| 49 | 5.30 | F 75% | 0.07 | 0.24 | 0.77 | 0.36 |
| 50 | 5.32 | F 71% | 2.34 | 1.84 | 2.69 | 2.29 |
| 51 | 5.34 | F 67% | 1.59 | 2.01 | 2.11 | 1.91 |
| 52 | 5.46 | F 60% | −0.17 | 0.26 | −0.09 | 0.00 |
| 53 | 5.69 | F 65% | 0.31 | 0.63 | 0.52 | 0.49 |
| 54 | 5.73 | F 70% | 1.02 | 1.00 | 1.02 | 1.01 |
| 55 | 5.74 | F 76% | 0.62 | −0.02 | 1.13 | 0.58 |
| 56 | 5.86 | F 84% | 1.21 | 0.80 | 1.09 | 1.04 |
| 57 | 5.92 | F 64% | −0.36 | 0.19 | 0.79 | 0.21 |
| 58 | 6.10 | F 54% | 0.30 | −0.31 | 0.47 | 0.15 |
| 59 | 6.12 | F 59% | 0.04 | −0.12 | 0.66 | 0.19 |
| 60 | 6.17 | F 65% | 0.65 | 0.30 | 0.37 | 0.44 |
| 61 | 6.24 | F 56% | −0.09 | 0.35 | −0.27 | 0.00 |
| 62 | 6.28 | F 58% | −0.09 | 0.21 | −0.13 | 0.00 |
| 63 | 6.34 | F 60% | −0.03 | 0.52 | 0.54 | 0.34 |
| 64 | 6.34 | F 67% | −0.03 | 0.52 | 0.54 | 0.34 |
| 65 | 6.39 | F 48% | 0.18 | 0.27 | 0.18 | 0.21 |
| 66 | 6.44 | F 56% | 0.00 | 0.21 | 0.37 | 0.19 |
| 67 | 6.71 | F 65% | 0.07 | 0.24 | 0.33 | 0.22 |
| 68 | 6.83 | F 52% | 0.25 | 0.07 | 0.23 | 0.18 |
| 69 | 6.95 | F 67% | −0.11 | 0.18 | 0.46 | 0.18 |
| 70 | 6.98 | F 77% | 0.04 | 0.30 | 0.39 | 0.24 |
| 71 | 7.04 | F 83% | 0.16 | 1.14 | 0.40 | 0.57 |
| 72 | 7.05 | F 76% | 0.11 | 1.13 | 0.35 | 0.53 |
| 73 | 7.22 | F 81% | 0.52 | 0.01 | 0.63 | 0.39 |
| 74 | 7.22 | F 69% | 0.48 | 0.14 | 0.58 | 0.40 |
| 75 | 7.44 | F 37% | 1.58 | 0.88 | 0.32 | 0.93 |
| 76 | 7.55 | Pd 90% | 2.61 | 2.31 | 0.07 | 1.66 |
| 77 | 7.63 | Pd 71% | 1.74 | 2.42 | 0.09 | 1.42 |
| 78 | 7.69 | Pd 52% | 1.17 | 1.61 | 0.24 | 1.01 |
| 79 | 7.83 | Pd 84% | 1.77 | 2.54 | 0.12 | 1.48 |
| 80 | 7.85 | F 76% | 0.64 | 0.76 | 0.59 | 0.66 |
| 81 | 7.90 | F 97% | 0.42 | 0.01 | 0.63 | 0.35 |
| 82 | 7.96 | F 50% | 0.77 | 0.96 | 0.30 | 0.68 |
| 83 | 8.16 | Pd 55% | 1.56 | 1.65 | 0.55 | 1.25 |
| 84 | 8.41 | F 78% | 1.01 | 1.67 | 1.36 | 1.35 |
| 85 | 8.43 | Pd 57% | 1.22 | 1.23 | 0.17 | 0.88 |
| 86 | 8.60 | F 67% | 0.93 | 1.70 | 1.09 | 1.24 |
| 87 | 8.64 | F 94% | 0.77 | 1.27 | 1.13 | 1.06 |
| 88 | 8.69 | F 94% | 0.79 | 1.25 | 1.13 | 1.05 |
| 89 | 8.75 | F 52% | 0.54 | 1.41 | 1.35 | 1.10 |
| 90 | 8.78 | F 53% | 0.75 | 1.34 | 1.34 | 1.14 |
| 91 | 8.82 | F 90% | 1.14 | 1.12 | 1.13 | 1.13 |
| 92 | 8.85 | F 81% | 1.06 | 1.08 | 1.07 | 1.07 |
| 93 | 9.12 | F 58% | 1.58 | 0.59 | 0.52 | 0.89 |
| 94 | 9.12 | F 57% | 1.00 | 0.75 | 1.03 | 0.93 |
| 95 | 9.19 | F 51% | 1.13 | 0.70 | 1.07 | 0.97 |
| 96 | 9.20 | F 46% | 1.31 | 0.47 | 0.23 | 0.67 |
| 97 | 9.45 | Fe 65% | 1.60 | 0.30 | 0.45 | 0.78 |
| 98 | 9.49 | Fe 61% | 1.48 | 0.27 | 0.33 | 0.69 |
| 99 | 10.02 | F 64% | 0.44 | 1.19 | 0.81 | 0.81 |
| 100 | 10.12 | F 58% | 0.62 | 1.12 | 0.84 | 0.86 |
| 101 | 10.36 | F 60% | 0.20 | 1.19 | 0.98 | 0.79 |
| 102 | 10.40 | F 59% | 0.32 | 1.30 | 0.98 | 0.87 |
| 103 | 10.56 | Fe 51% | 0.53 | 1.31 | 0.66 | 0.83 |
| 104 | 10.63 | Fe 73% | 1.20 | 0.40 | 0.03 | 0.54 |
| 105 | 10.64 | Fe 73% | 1.20 | 0.40 | 0.03 | 0.54 |
| 106 | 10.67 | F 49% | 0.59 | 1.23 | 0.67 | 0.83 |
| 107 | 10.98 | Fe 77% | 0.61 | 0.94 | 0.83 | 0.79 |
| 108 | 11.04 | Fe 74% | 0.68 | 0.94 | 0.94 | 0.85 |
| 109 | 11.19 | Fe 80% | 0.29 | 1.09 | 0.89 | 0.76 |
| 110 | 11.19 | Fe 80% | 0.29 | 1.09 | 0.89 | 0.76 |
| 111 | 12.78 | O 96% | −0.91 | −0.27 | 0.37 | −0.27 |
| 112 | 12.78 | O 96% | −0.91 | −0.27 | 0.37 | −0.27 |
| 113 | 12.93 | F 90% | 0.47 | 0.43 | 0.01 | 0.30 |
| 114 | 13.02 | F 85% | 0.57 | 0.48 | −0.16 | 0.30 |
| 115 | 13.22 | F 92% | −0.15 | 0.14 | 0.74 | 0.25 |
| 116 | 13.25 | O 80% | −0.12 | −0.25 | 0.38 | 0.00 |
| 117 | 13.26 | O 76% | −0.03 | −0.22 | 0.32 | 0.02 |
| 118 | 13.38 | F 92% | −0.02 | 0.14 | 0.46 | 0.19 |
| 119 | 13.73 | F 81% | 0.41 | 0.49 | 0.10 | 0.33 |
| 120 | 13.75 | F 82% | 0.61 | 0.58 | 0.14 | 0.44 |
| 121 | 13.77 | F 85% | 0.29 | 0.49 | 0.27 | 0.35 |
| 122 | 13.80 | F 86% | 0.50 | 0.38 | 0.15 | 0.34 |
| 123 | 14.37 | F 84% | 0.47 | 0.15 | −0.30 | 0.11 |
| 124 | 14.46 | F 83% | 0.36 | 0.23 | −0.15 | 0.15 |
| 125 | 14.49 | F 80% | 0.30 | 0.58 | 0.38 | 0.42 |
| 126 | 14.56 | F 69% | 0.26 | 0.46 | 0.40 | 0.37 |
| 127 | 14.93 | F 83% | 0.08 | 0.33 | 0.22 | 0.21 |
| 128 | 14.94 | F 46% | 0.28 | 0.18 | 0.34 | 0.27 |
| 129 | 15.13 | F 47% | 0.08 | 0.32 | 0.47 | 0.29 |
| 130 | 15.19 | O 68% | −0.12 | −0.18 | 0.39 | 0.03 |
| 131 | 15.19 | O 49% | −0.12 | −0.18 | 0.39 | 0.03 |
| 132 | 15.24 | F 61% | −0.01 | −0.06 | 0.14 | 0.02 |
| 133 | 15.49 | O 43% | −0.07 | 0.10 | 0.37 | 0.14 |
| 134 | 15.49 | F 54% | −0.07 | 0.10 | 0.37 | 0.14 |
| 135 | 15.65 | F 73% | 0.12 | 0.83 | −0.09 | 0.29 |
| 136 | 15.67 | F 83% | −0.15 | 0.79 | −0.06 | 0.19 |
| 137 | 15.69 | F 81% | −0.09 | 0.55 | 0.02 | 0.16 |
| 138 | 15.71 | F 78% | −0.08 | 0.52 | 0.12 | 0.19 |
| 139 | 15.80 | F 84% | 0.22 | 0.36 | −0.06 | 0.17 |
| 140 | 15.85 | F 84% | 0.12 | 0.30 | 0.07 | 0.17 |
| 141 | 17.50 | F 80% | 0.33 | 0.37 | −0.39 | 0.10 |
| 142 | 17.58 | F 84% | 0.33 | 0.39 | −0.43 | 0.09 |
| 143 | 18.55 | F 84% | 0.12 | 0.29 | −0.39 | 0.01 |
| 144 | 18.59 | F 90% | 0.14 | 0.29 | −0.40 | 0.01 |
| 145 | 18.86 | F 85% | 0.08 | 0.18 | −0.31 | −0.01 |
| 146 | 18.88 | F 96% | 0.05 | 0.17 | −0.38 | −0.05 |
| 147 | 19.04 | O 76% | −0.08 | 0.17 | 0.33 | 0.14 |
| 148 | 19.04 | O 83% | −0.08 | 0.17 | 0.33 | 0.14 |
| 149 | 19.69 | O 88% | 0.00 | 0.24 | 0.29 | 0.18 |
| 150 | 19.70 | O 88% | −0.01 | 0.27 | 0.31 | 0.19 |

Over the whole mesh, with the branches numbered by frequency at each wave vector:

| Branch | Range (THz) | Mean γ | Its standard deviation | Heat capacity at 300 K (k) | Mostly |
| --- | --- | --- | --- | --- | --- |
| 1 | 0.26 to 1.90 | −0.49 | 0.33 | 0.995 | Pd 50% |
| 2 | 0.32 to 1.94 | −0.30 | 0.42 | 0.995 | Pd 55% |
| 3 | 0.45 to 2.02 | 0.23 | 0.45 | 0.994 | Pd 44% |
| 4 | 0.61 to 2.13 | 0.49 | 0.41 | 0.994 | Pd 47% |
| 5 | 0.70 to 2.39 | 0.33 | 0.42 | 0.992 | F 35% |
| 6 | 0.81 to 2.42 | 0.50 | 0.38 | 0.992 | F 36% |
| 7 | 0.99 to 2.50 | 0.42 | 0.46 | 0.991 | F 38% |
| 8 | 1.09 to 2.53 | 0.49 | 0.41 | 0.990 | F 39% |
| 9 | 1.43 to 2.72 | 0.40 | 0.35 | 0.989 | F 44% |
| 10 | 1.61 to 2.80 | 0.46 | 0.32 | 0.988 | F 44% |
| 11 | 1.73 to 2.91 | 0.54 | 0.31 | 0.987 | F 43% |
| 12 | 1.93 to 2.95 | 0.61 | 0.39 | 0.986 | F 44% |
| 13 | 2.14 to 3.04 | 0.72 | 0.40 | 0.984 | F 50% |
| 14 | 2.18 to 3.06 | 0.66 | 0.36 | 0.983 | F 52% |
| 15 | 2.23 to 3.09 | 0.86 | 0.41 | 0.983 | F 56% |
| 16 | 2.48 to 3.17 | 0.84 | 0.38 | 0.982 | F 54% |
| 17 | 2.80 to 3.24 | 0.85 | 0.53 | 0.980 | F 52% |
| 18 | 2.91 to 3.36 | 1.08 | 0.82 | 0.979 | F 55% |
| 19 | 2.95 to 3.39 | 0.98 | 0.75 | 0.978 | F 56% |
| 20 | 2.99 to 3.43 | 0.87 | 0.47 | 0.977 | F 52% |
| 21 | 3.06 to 3.48 | 0.79 | 0.35 | 0.977 | F 51% |
| 22 | 3.09 to 3.52 | 0.78 | 0.35 | 0.976 | F 49% |
| 23 | 3.23 to 3.57 | 0.70 | 0.24 | 0.975 | F 44% |
| 24 | 3.28 to 3.62 | 0.70 | 0.35 | 0.974 | F 45% |
| 25 | 3.39 to 3.65 | 0.60 | 0.28 | 0.973 | Pd 46% |
| 26 | 3.44 to 3.73 | 0.63 | 0.29 | 0.973 | Pd 49% |
| 27 | 3.49 to 3.84 | 0.54 | 0.20 | 0.972 | F 45% |
| 28 | 3.51 to 3.89 | 0.63 | 0.23 | 0.971 | F 50% |
| 29 | 3.56 to 3.95 | 0.70 | 0.26 | 0.970 | F 52% |
| 30 | 3.63 to 4.01 | 0.75 | 0.26 | 0.969 | F 55% |
| 31 | 3.72 to 4.09 | 0.76 | 0.27 | 0.968 | F 57% |
| 32 | 3.77 to 4.16 | 0.67 | 0.26 | 0.967 | F 57% |
| 33 | 3.82 to 4.27 | 0.76 | 0.22 | 0.966 | F 58% |
| 34 | 3.87 to 4.30 | 0.78 | 0.30 | 0.965 | F 58% |
| 35 | 3.90 to 4.36 | 0.78 | 0.30 | 0.964 | F 54% |
| 36 | 3.96 to 4.49 | 0.77 | 0.32 | 0.962 | F 55% |
| 37 | 4.19 to 4.52 | 0.74 | 0.17 | 0.961 | F 60% |
| 38 | 4.24 to 4.59 | 0.74 | 0.22 | 0.960 | F 62% |
| 39 | 4.32 to 4.66 | 0.74 | 0.24 | 0.958 | F 58% |
| 40 | 4.42 to 4.70 | 0.74 | 0.25 | 0.956 | F 58% |
| 41 | 4.57 to 4.82 | 0.62 | 0.25 | 0.954 | F 62% |
| 42 | 4.66 to 4.89 | 0.69 | 0.29 | 0.953 | F 60% |
| 43 | 4.77 to 4.97 | 0.68 | 0.23 | 0.951 | F 57% |
| 44 | 4.80 to 5.09 | 0.67 | 0.22 | 0.950 | F 55% |
| 45 | 4.87 to 5.14 | 0.58 | 0.26 | 0.949 | F 61% |
| 46 | 4.93 to 5.24 | 0.64 | 0.26 | 0.947 | F 63% |
| 47 | 4.99 to 5.30 | 0.67 | 0.24 | 0.946 | F 59% |
| 48 | 5.04 to 5.38 | 0.70 | 0.26 | 0.944 | F 60% |
| 49 | 5.15 to 5.48 | 0.72 | 0.26 | 0.943 | F 58% |
| 50 | 5.22 to 5.52 | 0.70 | 0.27 | 0.941 | F 60% |
| 51 | 5.26 to 5.55 | 0.71 | 0.24 | 0.940 | F 61% |
| 52 | 5.31 to 5.62 | 0.58 | 0.27 | 0.938 | F 62% |
| 53 | 5.41 to 5.70 | 0.57 | 0.24 | 0.936 | F 64% |
| 54 | 5.45 to 5.75 | 0.55 | 0.27 | 0.935 | F 66% |
| 55 | 5.60 to 5.84 | 0.57 | 0.24 | 0.933 | F 66% |
| 56 | 5.62 to 5.89 | 0.56 | 0.30 | 0.932 | F 64% |
| 57 | 5.72 to 5.97 | 0.49 | 0.30 | 0.930 | F 66% |
| 58 | 5.76 to 6.08 | 0.53 | 0.23 | 0.928 | F 65% |
| 59 | 5.89 to 6.13 | 0.58 | 0.24 | 0.926 | F 65% |
| 60 | 5.90 to 6.22 | 0.57 | 0.22 | 0.925 | F 66% |
| 61 | 6.02 to 6.30 | 0.62 | 0.27 | 0.923 | F 64% |
| 62 | 6.06 to 6.32 | 0.62 | 0.25 | 0.922 | F 67% |
| 63 | 6.10 to 6.34 | 0.63 | 0.29 | 0.921 | F 63% |
| 64 | 6.18 to 6.40 | 0.62 | 0.25 | 0.919 | F 63% |
| 65 | 6.27 to 6.57 | 0.71 | 0.19 | 0.917 | F 62% |
| 66 | 6.31 to 6.64 | 0.65 | 0.21 | 0.916 | F 61% |
| 67 | 6.34 to 6.77 | 0.60 | 0.24 | 0.914 | F 63% |
| 68 | 6.42 to 6.85 | 0.57 | 0.22 | 0.912 | F 64% |
| 69 | 6.46 to 6.90 | 0.62 | 0.24 | 0.911 | F 65% |
| 70 | 6.51 to 6.99 | 0.61 | 0.24 | 0.910 | F 66% |
| 71 | 6.54 to 7.11 | 0.69 | 0.19 | 0.908 | F 68% |
| 72 | 6.61 to 7.14 | 0.65 | 0.21 | 0.906 | F 66% |
| 73 | 6.67 to 7.22 | 0.65 | 0.21 | 0.904 | F 65% |
| 74 | 6.74 to 7.29 | 0.68 | 0.22 | 0.903 | F 61% |
| 75 | 6.78 to 7.47 | 0.95 | 0.34 | 0.901 | F 47% |
| 76 | 6.84 to 7.54 | 0.94 | 0.34 | 0.899 | F 47% |
| 77 | 6.90 to 7.65 | 0.94 | 0.32 | 0.897 | F 48% |
| 78 | 6.96 to 7.71 | 0.87 | 0.30 | 0.895 | F 49% |
| 79 | 7.03 to 7.82 | 0.73 | 0.21 | 0.892 | F 69% |
| 80 | 7.07 to 7.84 | 0.78 | 0.19 | 0.890 | F 74% |
| 81 | 7.16 to 7.90 | 0.87 | 0.21 | 0.888 | F 69% |
| 82 | 7.27 to 7.93 | 0.91 | 0.16 | 0.886 | F 67% |
| 83 | 7.49 to 8.21 | 1.04 | 0.15 | 0.882 | F 59% |
| 84 | 7.54 to 8.36 | 1.01 | 0.10 | 0.880 | F 55% |
| 85 | 7.67 to 8.46 | 0.97 | 0.13 | 0.877 | F 56% |
| 86 | 7.68 to 8.55 | 0.90 | 0.14 | 0.874 | F 55% |
| 87 | 7.89 to 8.65 | 0.98 | 0.13 | 0.869 | F 62% |
| 88 | 8.03 to 8.68 | 0.90 | 0.12 | 0.866 | F 67% |
| 89 | 8.30 to 8.70 | 1.04 | 0.10 | 0.859 | F 74% |
| 90 | 8.37 to 8.77 | 1.06 | 0.10 | 0.857 | F 75% |
| 91 | 8.40 to 8.85 | 1.03 | 0.12 | 0.854 | F 73% |
| 92 | 8.44 to 8.88 | 1.03 | 0.10 | 0.853 | F 77% |
| 93 | 8.77 to 9.09 | 0.98 | 0.08 | 0.847 | F 56% |
| 94 | 8.91 to 9.32 | 0.94 | 0.09 | 0.841 | F 56% |
| 95 | 9.03 to 9.52 | 0.96 | 0.05 | 0.834 | F 65% |
| 96 | 9.08 to 9.68 | 0.95 | 0.06 | 0.831 | F 64% |
| 97 | 9.47 to 10.22 | 0.76 | 0.05 | 0.814 | Fe 52% |
| 98 | 9.50 to 10.25 | 0.80 | 0.06 | 0.809 | F 53% |
| 99 | 10.03 to 10.47 | 0.80 | 0.04 | 0.803 | F 54% |
| 100 | 10.10 to 10.59 | 0.81 | 0.08 | 0.799 | F 53% |
| 101 | 10.26 to 10.87 | 0.80 | 0.05 | 0.795 | Fe 54% |
| 102 | 10.29 to 10.92 | 0.81 | 0.05 | 0.792 | Fe 50% |
| 103 | 10.54 to 11.13 | 0.90 | 0.05 | 0.782 | Fe 52% |
| 104 | 10.60 to 11.27 | 0.80 | 0.17 | 0.776 | Fe 58% |
| 105 | 10.68 to 11.76 | 0.66 | 0.11 | 0.768 | Fe 70% |
| 106 | 10.71 to 11.80 | 0.70 | 0.11 | 0.765 | Fe 74% |
| 107 | 11.01 to 11.96 | 0.80 | 0.11 | 0.758 | Fe 74% |
| 108 | 11.05 to 12.00 | 0.79 | 0.07 | 0.756 | Fe 75% |
| 109 | 11.20 to 12.40 | 0.80 | 0.07 | 0.743 | Fe 72% |
| 110 | 11.21 to 12.47 | 0.81 | 0.07 | 0.741 | Fe 72% |
| 111 | 12.78 to 13.04 | 0.03 | 0.13 | 0.706 | F 58% |
| 112 | 12.79 to 13.10 | −0.06 | 0.12 | 0.705 | O 50% |
| 113 | 12.94 to 13.41 | 0.05 | 0.17 | 0.700 | F 47% |
| 114 | 13.00 to 13.42 | 0.00 | 0.18 | 0.698 | O 50% |
| 115 | 13.14 to 13.47 | 0.12 | 0.12 | 0.695 | F 57% |
| 116 | 13.25 to 13.53 | 0.12 | 0.11 | 0.691 | F 48% |
| 117 | 13.27 to 13.55 | 0.04 | 0.09 | 0.690 | O 56% |
| 118 | 13.35 to 13.60 | 0.13 | 0.10 | 0.688 | F 53% |
| 119 | 13.49 to 13.85 | 0.29 | 0.06 | 0.680 | F 82% |
| 120 | 13.53 to 13.87 | 0.31 | 0.07 | 0.678 | F 83% |
| 121 | 13.78 to 14.29 | 0.36 | 0.11 | 0.666 | F 80% |
| 122 | 13.82 to 14.34 | 0.40 | 0.11 | 0.664 | F 81% |
| 123 | 14.14 to 14.46 | 0.39 | 0.08 | 0.657 | F 77% |
| 124 | 14.21 to 14.56 | 0.35 | 0.10 | 0.655 | F 80% |
| 125 | 14.45 to 14.79 | 0.23 | 0.07 | 0.645 | F 70% |
| 126 | 14.56 to 14.83 | 0.19 | 0.06 | 0.643 | F 67% |
| 127 | 14.78 to 14.96 | 0.18 | 0.05 | 0.637 | F 52% |
| 128 | 14.84 to 15.03 | 0.20 | 0.07 | 0.634 | F 48% |
| 129 | 14.91 to 15.14 | 0.20 | 0.13 | 0.632 | F 48% |
| 130 | 14.94 to 15.22 | 0.16 | 0.11 | 0.629 | F 52% |
| 131 | 15.00 to 15.34 | 0.11 | 0.06 | 0.624 | F 51% |
| 132 | 15.07 to 15.39 | 0.14 | 0.06 | 0.622 | F 60% |
| 133 | 15.31 to 15.49 | 0.24 | 0.07 | 0.618 | F 56% |
| 134 | 15.34 to 15.50 | 0.24 | 0.07 | 0.617 | F 53% |
| 135 | 15.41 to 15.64 | 0.15 | 0.08 | 0.614 | F 76% |
| 136 | 15.46 to 15.66 | 0.14 | 0.04 | 0.612 | F 79% |
| 137 | 15.57 to 15.81 | 0.15 | 0.03 | 0.607 | F 80% |
| 138 | 15.64 to 15.86 | 0.16 | 0.02 | 0.605 | F 82% |
| 139 | 15.71 to 15.91 | 0.15 | 0.02 | 0.602 | F 83% |
| 140 | 15.77 to 15.93 | 0.15 | 0.02 | 0.600 | F 83% |
| 141 | 17.51 to 17.97 | 0.01 | 0.03 | 0.533 | F 85% |
| 142 | 17.57 to 17.99 | 0.04 | 0.04 | 0.529 | F 85% |
| 143 | 17.99 to 18.57 | −0.02 | 0.03 | 0.513 | F 89% |
| 144 | 18.19 to 18.58 | 0.00 | 0.02 | 0.508 | F 87% |
| 145 | 18.33 to 18.86 | −0.03 | 0.01 | 0.502 | F 88% |
| 146 | 18.40 to 18.88 | −0.01 | 0.02 | 0.499 | F 86% |
| 147 | 19.04 to 19.24 | 0.18 | 0.01 | 0.483 | O 83% |
| 148 | 19.05 to 19.25 | 0.18 | 0.01 | 0.483 | O 81% |
| 149 | 19.28 to 19.69 | 0.19 | 0.00 | 0.471 | O 87% |
| 150 | 19.29 to 19.70 | 0.19 | 0.00 | 0.471 | O 86% |

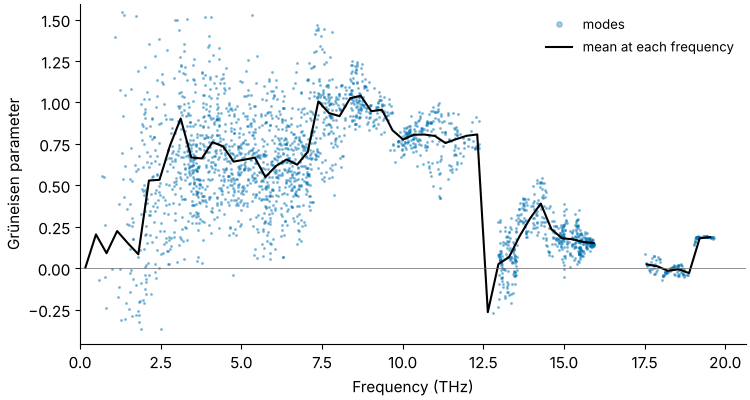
The volume Grüneisen parameters of 2,500 modes of S5 picked at random from the mesh, of which 29 lie outside the plot. A positive one softens as the crystal swells. Modes with a negative one hold 5.4% of the heat capacity at 300 K.

#### Expansion to first order

Warming at a fixed cell builds up a thermal pressure, positive in compression, whose slope with temperature is Σ c·γᵢ/V over the modes, where c is a mode's heat capacity. Letting the cell yield turns that into α = S·Σ c·γ/V. At 300 K, Cv = 2.5053 k per atom and V = 13.958 Å³ per atom, so Cv/V = 2.4781 MPa/K.

| Direction | γ, weighted by heat capacity | Thermal pressure's slope (MPa/K) | α (10⁻⁶/K) |
| --- | --- | --- | --- |
| xx | 0.671 | 1.664 | 15.23 |
| yy | 0.648 | 1.607 | 7.87 |
| zz | 0.464 | 1.151 | 24.88 |
| yz | 0.000 | 0.000 | 0.00 |
| xz | 0.006 | 0.016 | −8.37 |
| xy | 0.000 | 0.000 | 0.00 |

The first three add up to a volume coefficient of 48.0×10⁻⁶/K, and the shears are engineering strains. The tensor's principal values are 7.9, 13.7, 26.4×10⁻⁶/K. Zero-point motion alone swells the static cell by 0.89% in volume. The heat capacity at constant pressure adds T·V·α·C·α, which is 0.0202 k per atom at 300 K.

| T (K) | γ = αBV/Cv | α along a (10⁻⁶/K) | along b | along c | α volume | Volume over the static one (%) | Cp (J/(K mol of atoms)) |
| --- | --- | --- | --- | --- | --- | --- | --- |
| 30 | 0.393 | 1.71 | 0.16 | 0.74 | 2.59 | 0.896 | 1.531 |
| 40 | 0.474 | 3.09 | 0.45 | 2.17 | 5.68 | 0.900 | 2.785 |
| 50 | 0.516 | 4.49 | 0.88 | 3.91 | 9.23 | 0.907 | 4.154 |
| 75 | 0.566 | 7.57 | 2.18 | 8.54 | 18.21 | 0.942 | 7.485 |
| 100 | 0.583 | 9.87 | 3.43 | 12.68 | 25.88 | 0.997 | 10.337 |
| 125 | 0.584 | 11.49 | 4.49 | 15.98 | 31.85 | 1.070 | 12.709 |
| 150 | 0.578 | 12.64 | 5.35 | 18.49 | 36.36 | 1.155 | 14.677 |
| 200 | 0.560 | 14.06 | 6.57 | 21.82 | 42.32 | 1.353 | 17.634 |
| 250 | 0.546 | 14.83 | 7.36 | 23.76 | 45.82 | 1.574 | 19.632 |
| 300 | 0.535 | 15.28 | 7.87 | 24.96 | 47.99 | 1.809 | 20.998 |
| 350 | 0.528 | 15.57 | 8.23 | 25.74 | 49.41 | 2.053 | 21.956 |
| 400 | 0.523 | 15.76 | 8.47 | 26.27 | 50.38 | 2.302 | 22.650 |
| 450 | 0.519 | 15.90 | 8.65 | 26.65 | 51.07 | 2.556 | 23.167 |
| 500 | 0.516 | 15.99 | 8.79 | 26.93 | 51.58 | 2.813 | 23.563 |
| 600 | 0.512 | 16.12 | 8.97 | 27.30 | 52.26 | 3.332 | 24.127 |
| 700 | 0.509 | 16.20 | 9.08 | 27.53 | 52.68 | 3.857 | 24.508 |
| 800 | 0.508 | 16.25 | 9.16 | 27.67 | 52.96 | 4.385 | 24.786 |
| 900 | 0.506 | 16.29 | 9.21 | 27.78 | 53.15 | 4.916 | 25.001 |
| 1000 | 0.506 | 16.31 | 9.25 | 27.85 | 53.28 | 5.448 | 25.177 |

Under 30 K the mesh is too coarse for the few modes that count.

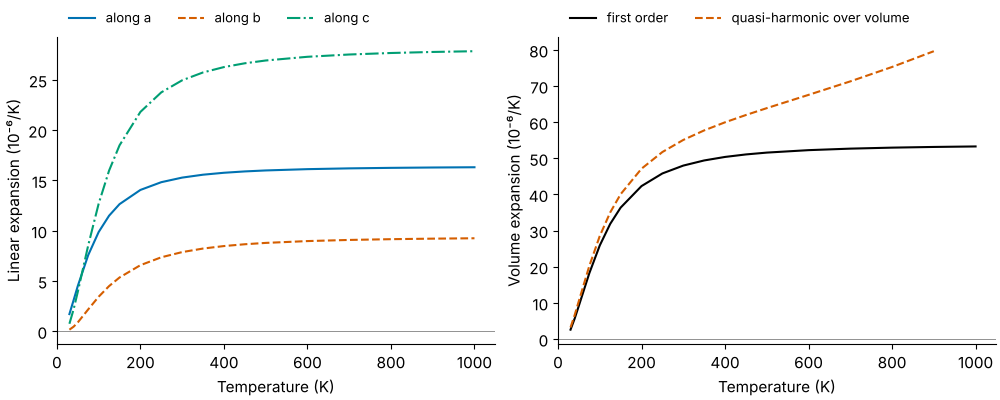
The coefficients of thermal expansion of S5, along the conventional cell's axes to first order (left) and of its volume (right). The quasi-harmonic curve ends where its least free energy leaves the volumes in the fit, or at 1,000 K.

#### The quasi-harmonic approximation over volume

At each of these volumes the cell's shape and the atoms were relaxed in the static potential, and the phonons were calculated again. Energies are in meV per atom, the static one being measured from the static minimum.

| Change (%) | Volume (Å³/atom) | Static energy | Static pressure (GPa) | Lowest mode (THz) | Mean (THz) | Phonons' free energy at 0 K | 300 K | 600 K | 900 K | In the fit |
| --- | --- | --- | --- | --- | --- | --- | --- | --- | --- | --- |
| −3.5 | 13.470 | 1.57 | 1.070 | 0.26 | 8.646 | 53.63 | 18.28 | −82.68 | −221.73 | yes |
| −2.0 | 13.679 | 0.50 | 0.583 | 0.26 | 8.590 | 53.29 | 17.59 | −83.93 | −223.58 | yes |
| −1.0 | 13.818 | 0.12 | 0.283 | 0.26 | 8.555 | 53.07 | 17.15 | −84.76 | −224.79 | yes |
| 0.0 | 13.958 | 0.00 | 0.000 | 0.26 | 8.520 | 52.85 | 16.71 | −85.56 | −225.97 | yes |
| 1.0 | 14.098 | 0.12 | −0.269 | 0.26 | 8.485 | 52.64 | 16.28 | −86.36 | −227.16 | yes |
| 2.0 | 14.237 | 0.46 | −0.523 | 0.26 | 8.451 | 52.43 | 15.84 | −87.17 | −228.35 | yes |
| 3.5 | 14.447 | 1.38 | −0.881 | 0.26 | 8.400 | 52.11 | 15.18 | −88.39 | −230.15 | yes |
| 5.0 | 14.656 | 2.75 | −1.210 | 0.26 | 8.350 | 51.80 | 14.51 | −89.63 | −231.99 | yes |
| 7.0 | 14.935 | 5.21 | −1.597 | 0.25 | 8.284 | 51.39 | 13.56 | −91.42 | −234.64 | yes |
| 9.5 | 15.284 | 8.98 | −2.365 | 0.27 | 8.177 | 50.72 | 12.39 | −93.49 | −237.66 | no |

Modes that are imaginary or under 0.1 THz are left out of the sums, and take their entropy with them. So the fit uses the longest run of volumes round the static one in which a real lowest mode keeps a third of its frequency, the share that is left out changes by under 0.05%, the cell relaxed, and the results lie on smooth curves.

The static energy is fitted by a third-order Birch–Murnaghan curve, which gives the calculated pressures within 0.01 GPa, and the phonons' free energy by a parabola, which misses it at 300 K by at most 0.024 meV per atom. Their sum F is least at the equilibrium volume. There B = V·∂²F/∂V², α = (∂s/∂V)/B with s the entropy, and Cp = Cv + T·V·B·α².

| T (K) | Volume (Å³/atom) | B (GPa) | α volume (10⁻⁶/K) | The same to first order | Cp (J/(K mol of atoms)) |
| --- | --- | --- | --- | --- | --- |
| 0 | 14.0854 | 26.8 | 0.0 | 0.0 | 0.000 |
| 50 | 14.0876 | 26.7 | 10.5 | 9.2 | 4.193 |
| 75 | 14.0931 | 26.6 | 20.2 | 18.2 | 7.542 |
| 100 | 14.1019 | 26.5 | 28.5 | 25.9 | 10.403 |
| 125 | 14.1133 | 26.4 | 35.0 | 31.9 | 12.779 |
| 150 | 14.1265 | 26.2 | 40.1 | 36.4 | 14.747 |
| 200 | 14.1576 | 25.8 | 47.1 | 42.3 | 17.704 |
| 250 | 14.1924 | 25.4 | 51.7 | 45.8 | 19.702 |
| 300 | 14.2305 | 25.0 | 55.1 | 48.0 | 21.072 |
| 350 | 14.2708 | 24.6 | 57.7 | 49.4 | 22.038 |
| 400 | 14.3130 | 24.2 | 60.0 | 50.4 | 22.741 |
| 450 | 14.3566 | 23.8 | 62.0 | 51.1 | 23.272 |
| 500 | 14.4020 | 23.4 | 63.9 | 51.6 | 23.686 |
| 600 | 14.4969 | 22.5 | 67.6 | 52.3 | 24.294 |
| 700 | 14.5977 | 21.6 | 71.3 | 52.7 | 24.736 |
| 800 | 14.7050 | 20.7 | 75.3 | 53.0 | 25.093 |
| 900 | 14.8193 | 19.7 | 79.6 | 53.1 | 25.410 |

By 1000 K the least free energy has left the volumes in the fit, and no value is given.

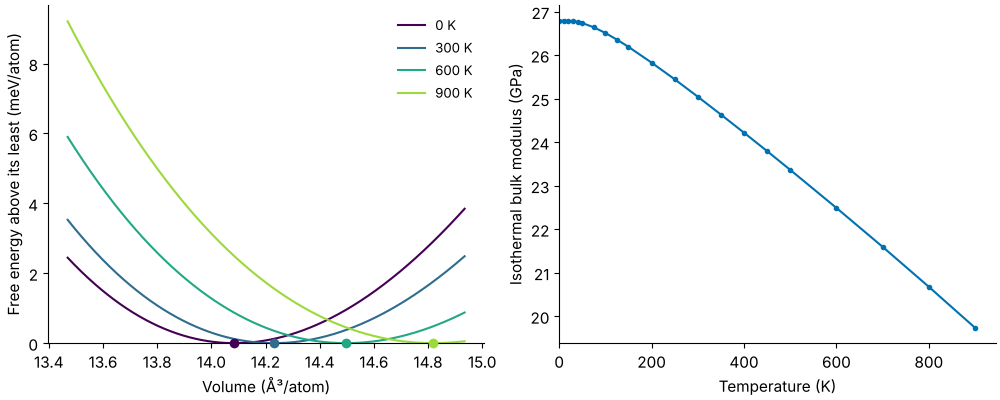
The fitted quasi-harmonic free energy of S5 against volume, each curve measured from its own lowest value, with a dot on each minimum that lies inside the range (left). The bulk modulus is the curvature at the minimum (right).

#### Error bars

The first-order calculation was repeated with a supercell of 1400 atoms, a mesh of 10×10×2 and strains of ±1.0%. Its lowest mode is 0.29 THz. At 300 K the two runs give the following.

| Run | α along a (10⁻⁶/K) | along b | along c | α volume | γ = αBV/Cv | Static B (GPa) | Cp (J/(K mol of atoms)) | Entropy (J/(K mol of atoms)) |
| --- | --- | --- | --- | --- | --- | --- | --- | --- |
| Main | 15.28 | 7.87 | 24.96 | 47.99 | 0.54 | 27.65 | 21.00 | 24.35 |
| Repeated | 15.49 | 7.88 | 24.95 | 48.19 | 0.54 | 27.63 | 21.00 | 24.35 |

The fit over volume was repeated without an outer volume.

| Fit | B (GPa) | α volume (10⁻⁶/K) |
| --- | --- | --- |
| All volumes | 25.04 | 55.08 |
| Without the smallest | 24.79 | 55.23 |
| Without the largest | 25.49 | 53.16 |

| Value | Source | Arithmetic | Change |
| --- | --- | --- | --- |
| Volume expansion, first order (10⁻⁶/K) | supercell, mesh and strain | 48.19 − 47.99 | 0.20 |
| Volume expansion, first order (10⁻⁶/K) | the two theories | 55.08 − 47.99 | 7.09 |
| Volume expansion, quasi-harmonic over volume (10⁻⁶/K) | the two theories | 47.99 − 55.08 | −7.09 |
| Volume expansion, quasi-harmonic over volume (10⁻⁶/K) | the fit's range | 53.16 − 55.08 | −1.92 |
| Grüneisen parameter, αBV/Cv | supercell, mesh and strain | 0.54 − 0.54 | 0.00 |
| Grüneisen parameter, αBV/Cv | the two theories | 7.09 × 0.0112, which is BV/Cv in 10⁶ K | 0.08 |
| Cp (J/(K mol of atoms)) | supercell, mesh and strain | 21.00 − 21.00 | 0.00 |
| Cp (J/(K mol of atoms)) | the expansion's bar | 2 × 7.09/47.99 × 0.17, which is Cp − Cv | 0.05 |
| Vibrational entropy (J/(K mol of atoms)) | supercell, mesh and strain | 24.35 − 24.35 | 0.00 |
| Static bulk modulus (GPa) | supercell, mesh and strain | 27.63 − 27.65 | −0.02 |
| Bulk modulus, quasi-harmonic over volume (GPa) | the fit's range | 25.49 − 25.04 | 0.45 |

A value's bar is the root of the sum of the squares of its changes, and at least one in the last place that is printed.

### The polymorph's values

| At 300 K | Value | Error bar | The bar covers |
| --- | --- | --- | --- |
| Volume expansion, first order (10⁻⁶/K) | 48.0 | ±7.1 | supercell, mesh and strain; the two theories |
| Volume expansion, quasi-harmonic over volume (10⁻⁶/K) | 55.1 | ±7.3 | the two theories; the fit's range |
| Grüneisen parameter, αBV/Cv | 0.54 | ±0.08 | supercell, mesh and strain; the two theories |
| Cp (J/(K mol of atoms)) | 21.00 | ±0.05 | supercell, mesh and strain; the expansion's bar |
| Vibrational entropy (J/(K mol of atoms)) | 24.35 | ±0.01 | supercell, mesh and strain |
| Static bulk modulus (GPa) | 27.6 | ±0.1 | supercell, mesh and strain |
| Bulk modulus, quasi-harmonic over volume (GPa) | 25.0 | ±0.5 | the fit's range |
| Cp (J/(g K)) | 0.523 | ±0.001 | supercell, mesh and strain; the expansion's bar |
| Debye temperature of the hot limit, from the mean square frequency (K) | 611 | not calculated | nothing |

The linear expansion of S5 at 300 K, to first order and in 10⁻⁶/K, is:

| Run | Along a | Along b | Along c | Least principal value | Middle | Greatest |
| --- | --- | --- | --- | --- | --- | --- |
| Main | 15.3 | 7.9 | 25.0 | 7.9 | 13.7 | 26.4 |
| Repeated with other settings | 15.5 | 7.9 | 25.0 | 7.9 | 13.8 | 26.5 |

No bar covers anharmonicity beyond the quasi-harmonic level or the functional's error. The potential has no spins, so magnetic order, its heat capacity and its coupling to the lattice are left out. No separate long-range electric term is added to the phonons, so the splitting of longitudinal from transverse optical modes is missing at Γ and rough near it. Values above room temperature assume that the phase survives. The electrons' heat capacity is left out.

The route over volume fits a parabola to the phonons' free energy and entropy. On the same volumes, other polynomials give:

| T (K) | Fit | Volume expansion (10⁻⁶/K) | Bulk modulus (GPa) |
| --- | --- | --- | --- |
| 900 | Parabola, as above | 79.6 | 19.7 |
| 900 | Cubic | 126.3 | 13.4 |
| 900 | Quartic | 164.2 | 10.5 |

So these quasi-harmonic values hang on the fit's order, which no bar covers. The higher orders also follow the noise more, so they don't replace the parabola's.

## Thermal conductivity of the lattice of polymorph S5

The phonons here are calculated in the learned interatomic potential that was used for the structure search.

Phonons carry heat in two ways. Each mode travels as a particle until it is scattered, which gives κ = Σ c·v·v·τ/V from its heat capacity c, group velocity v and lifetime τ. Where branches lie closer together than their widths, heat also passes between them like a wave. That second part, the coherence, comes from the terms of the Green–Kubo formula that join two different branches at one wave vector, each weighted by a Lorentzian of their difference in frequency with the sum of their widths. It is negligible in simple crystals, but its share grows with temperature, and it can dominate in large or soft cells. Both need the modes' widths, and so the cubic part of the energy.

### Polymorph S5

The structure (50 atoms in the primitive cell) is at rest in the potential, and its harmonic constants come from a supercell of 2900 atoms.

#### How anharmonic it is

Six supercells were drawn at each temperature from the harmonic phonons' own distribution of displacements, with zero-point motion and without modes under 0.3 THz. The measure is the rms of the force that the harmonic constants miss, over the rms of the whole force. The test's supercell is smaller than the phonons', and has harmonic constants of its own. Perturbation theory is taken here to be rough where that passes 0.4.

| T (K) | All atoms | O | F | Fe | Pd |
| --- | --- | --- | --- | --- | --- |
| 100 | 0.219 | 0.198 | 0.214 | 0.249 | 0.182 |
| 300 | 0.259 | 0.230 | 0.262 | 0.294 | 0.210 |
| 600 | 0.351 | 0.298 | 0.365 | 0.392 | 0.265 |

#### Third-order force constants

Each atom of the primitive cell was moved by ±0.03 Å along each axis, together with each atom within 5.24 Å of it, in a supercell of 350 atoms. That took 74,088 supercells. From the force F on a third atom, Φ = −[F(+,+) − F(+,−) − F(−,+) + F(−,−)]/(4h²), where h is the step. The constants were kept for the 39,734 ordered sets of three atoms, the first in the primitive cell, that all lie within that range of one another. They should not depend on the order of the three, and averaging over the orders changed them by 0.34%. They should also sum to zero over any one atom, since moving the whole crystal costs nothing. The cut-off breaks that rule slightly, and restoring it changed them by 2.31%.

#### Widths

A mode decays into two others, or merges with one, at a rate given by the golden rule, and its width is that rate over 2π. The sum runs over a mesh of 144 wave vectors, of which 46 are distinct, with tetrahedra for the conservation of energy. Natural isotopes add a width that doesn't depend on temperature. Widths here are full widths in THz, and a lifetime is τ = 1/(2π × width). These are the optical modes at Γ. The rule fails for a mode that is wider than its frequency, and overstates the isotopes' width in a flat branch. No separate long-range electric term is added to the phonons, so the splitting of longitudinal from transverse optical modes is missing at Γ and rough near it.

| Mode | THz | Width at 100 K | 300 K | 600 K | From isotopes | Lifetime at 300 K (ps) |
| --- | --- | --- | --- | --- | --- | --- |
| 4 | 0.78 | 0.0025 | 0.0102 | 0.0211 | 0.0000 | 15.6 |
| 5 | 0.81 | 0.0020 | 0.0079 | 0.0164 | 0.0000 | 20.2 |
| 6 | 0.83 | 0.0030 | 0.0130 | 0.0275 | 0.0000 | 12.2 |
| 7 | 0.84 | 0.0021 | 0.0093 | 0.0200 | 0.0000 | 17.0 |
| 8 | 0.96 | 0.0021 | 0.0097 | 0.0207 | 0.0000 | 16.3 |
| 9 | 1.43 | 0.0039 | 0.0164 | 0.0345 | 0.0000 | 9.67 |
| 10 | 1.61 | 0.0047 | 0.0221 | 0.0474 | 0.0000 | 7.20 |
| 11 | 1.74 | 0.0055 | 0.0271 | 0.0585 | 0.0000 | 5.87 |
| 12 | 2.01 | 0.0128 | 0.0537 | 0.1122 | 0.0001 | 2.96 |
| 13 | 2.08 | 0.0080 | 0.0363 | 0.0768 | 0.0001 | 4.38 |
| 14 | 2.14 | 0.0117 | 0.0514 | 0.1083 | 0.0000 | 3.09 |
| 15 | 2.22 | 0.0133 | 0.0574 | 0.1203 | 0.0000 | 2.77 |
| 16 | 2.63 | 0.0162 | 0.0710 | 0.1502 | 0.0001 | 2.24 |
| 17 | 2.70 | 0.0172 | 0.0772 | 0.1630 | 0.0001 | 2.06 |
| 18 | 2.90 | 0.0262 | 0.1108 | 0.2330 | 0.0001 | 1.44 |
| 19 | 2.95 | 0.0253 | 0.1106 | 0.2348 | 0.0000 | 1.44 |
| 20 | 3.01 | 0.0181 | 0.0799 | 0.1679 | 0.0002 | 1.99 |
| 21 | 3.04 | 0.0240 | 0.1069 | 0.2287 | 0.0000 | 1.49 |
| 22 | 3.06 | 0.0249 | 0.1113 | 0.2383 | 0.0000 | 1.43 |
| 23 | 3.21 | 0.0191 | 0.0855 | 0.1813 | 0.0001 | 1.86 |
| 24 | 3.30 | 0.0180 | 0.0805 | 0.1705 | 0.0005 | 1.97 |
| 25 | 3.42 | 0.0076 | 0.0313 | 0.0652 | 0.0024 | 4.72 |
| 26 | 3.48 | 0.0215 | 0.0863 | 0.1812 | 0.0005 | 1.83 |
| 27 | 3.48 | 0.0212 | 0.0849 | 0.1782 | 0.0004 | 1.86 |
| 28 | 3.51 | 0.0076 | 0.0311 | 0.0649 | 0.0042 | 4.51 |
| 29 | 3.54 | 0.0083 | 0.0346 | 0.0731 | 0.0046 | 4.06 |
| 30 | 3.66 | 0.0134 | 0.0557 | 0.1176 | 0.0026 | 2.73 |
| 31 | 3.71 | 0.0218 | 0.0894 | 0.1870 | 0.0005 | 1.77 |
| 32 | 3.78 | 0.0121 | 0.0488 | 0.1040 | 0.0017 | 3.15 |
| 33 | 3.81 | 0.0124 | 0.0547 | 0.1178 | 0.0012 | 2.85 |
| 34 | 3.87 | 0.0149 | 0.0555 | 0.1143 | 0.0012 | 2.81 |
| 35 | 3.91 | 0.0157 | 0.0586 | 0.1204 | 0.0019 | 2.63 |
| 36 | 3.98 | 0.0293 | 0.1091 | 0.2269 | 0.0005 | 1.45 |
| 37 | 4.25 | 0.0202 | 0.0830 | 0.1741 | 0.0006 | 1.90 |
| 38 | 4.26 | 0.0198 | 0.0848 | 0.1799 | 0.0005 | 1.86 |
| 39 | 4.33 | 0.0168 | 0.0701 | 0.1477 | 0.0003 | 2.26 |
| 40 | 4.47 | 0.0164 | 0.0651 | 0.1373 | 0.0013 | 2.40 |
| 41 | 4.67 | 0.0282 | 0.1146 | 0.2416 | 0.0001 | 1.39 |
| 42 | 4.69 | 0.0247 | 0.0938 | 0.1963 | 0.0012 | 1.67 |
| 43 | 4.94 | 0.0267 | 0.1030 | 0.2155 | 0.0010 | 1.53 |
| 44 | 5.13 | 0.0242 | 0.0988 | 0.2073 | 0.0003 | 1.61 |
| 45 | 5.15 | 0.0240 | 0.0874 | 0.1816 | 0.0013 | 1.79 |
| 46 | 5.17 | 0.0299 | 0.1156 | 0.2410 | 0.0005 | 1.37 |
| 47 | 5.19 | 0.0311 | 0.1187 | 0.2472 | 0.0002 | 1.34 |
| 48 | 5.21 | 0.0394 | 0.1403 | 0.2920 | 0.0006 | 1.13 |
| 49 | 5.30 | 0.0239 | 0.0945 | 0.1979 | 0.0004 | 1.68 |
| 50 | 5.32 | 0.0963 | 0.2987 | 0.6055 | 0.0003 | 0.532 |
| 51 | 5.34 | 0.0696 | 0.2215 | 0.4509 | 0.0005 | 0.717 |
| 52 | 5.46 | 0.0272 | 0.0968 | 0.2012 | 0.0005 | 1.64 |
| 53 | 5.69 | 0.0264 | 0.0947 | 0.1962 | 0.0002 | 1.68 |
| 54 | 5.73 | 0.0279 | 0.1102 | 0.2337 | 0.0003 | 1.44 |
| 55 | 5.74 | 0.0619 | 0.2185 | 0.4570 | 0.0002 | 0.728 |
| 56 | 5.86 | 0.0630 | 0.2029 | 0.4156 | 0.0001 | 0.784 |
| 57 | 5.92 | 0.0316 | 0.1276 | 0.2710 | 0.0002 | 1.25 |
| 58 | 6.10 | 0.0459 | 0.1665 | 0.3475 | 0.0003 | 0.954 |
| 59 | 6.12 | 0.0289 | 0.1237 | 0.2672 | 0.0005 | 1.28 |
| 60 | 6.17 | 0.0447 | 0.1471 | 0.3020 | 0.0003 | 1.08 |
| 61 | 6.24 | 0.0336 | 0.1411 | 0.3027 | 0.0004 | 1.13 |
| 62 | 6.28 | 0.0321 | 0.1403 | 0.3048 | 0.0003 | 1.13 |
| 63 | 6.34 | 0.0395 | 0.1400 | 0.2924 | 0.0009 | 1.13 |
| 64 | 6.34 | 0.0310 | 0.1235 | 0.2634 | 0.0004 | 1.28 |
| 65 | 6.39 | 0.0278 | 0.1194 | 0.2568 | 0.0003 | 1.33 |
| 66 | 6.44 | 0.0423 | 0.1484 | 0.3075 | 0.0007 | 1.07 |
| 67 | 6.71 | 0.0429 | 0.1708 | 0.3622 | 0.0005 | 0.929 |
| 68 | 6.83 | 0.0431 | 0.1785 | 0.3828 | 0.0005 | 0.889 |
| 69 | 6.95 | 0.0374 | 0.1526 | 0.3257 | 0.0002 | 1.04 |
| 70 | 6.98 | 0.0366 | 0.1418 | 0.2995 | 0.0002 | 1.12 |
| 71 | 7.04 | 0.0495 | 0.1866 | 0.3935 | 0.0001 | 0.852 |
| 72 | 7.05 | 0.0522 | 0.1918 | 0.4029 | 0.0003 | 0.828 |
| 73 | 7.22 | 0.0474 | 0.1586 | 0.3271 | 0.0002 | 1.00 |
| 74 | 7.22 | 0.0485 | 0.1605 | 0.3311 | 0.0005 | 0.989 |
| 75 | 7.44 | 0.0583 | 0.1792 | 0.3642 | 0.0018 | 0.880 |
| 76 | 7.55 | 0.0523 | 0.1423 | 0.2832 | 0.0027 | 1.10 |
| 77 | 7.63 | 0.0565 | 0.1576 | 0.3155 | 0.0020 | 0.997 |
| 78 | 7.69 | 0.0601 | 0.1776 | 0.3592 | 0.0021 | 0.886 |
| 79 | 7.83 | 0.0519 | 0.1428 | 0.2853 | 0.0029 | 1.09 |
| 80 | 7.85 | 0.0507 | 0.1584 | 0.3234 | 0.0005 | 1.00 |
| 81 | 7.90 | 0.0413 | 0.1355 | 0.2786 | 0.0000 | 1.17 |
| 82 | 7.96 | 0.0585 | 0.1812 | 0.3700 | 0.0004 | 0.877 |
| 83 | 8.16 | 0.0842 | 0.2499 | 0.5103 | 0.0021 | 0.632 |
| 84 | 8.41 | 0.0728 | 0.2449 | 0.5083 | 0.0002 | 0.649 |
| 85 | 8.43 | 0.0901 | 0.2600 | 0.5262 | 0.0010 | 0.610 |
| 86 | 8.60 | 0.0743 | 0.2328 | 0.4767 | 0.0003 | 0.683 |
| 87 | 8.64 | 0.0612 | 0.1847 | 0.3767 | 0.0000 | 0.862 |
| 88 | 8.69 | 0.0603 | 0.1896 | 0.3899 | 0.0000 | 0.839 |
| 89 | 8.75 | 0.1090 | 0.3625 | 0.7552 | 0.0005 | 0.438 |
| 90 | 8.78 | 0.1091 | 0.3765 | 0.7915 | 0.0004 | 0.422 |
| 91 | 8.82 | 0.0783 | 0.2388 | 0.4886 | 0.0001 | 0.666 |
| 92 | 8.85 | 0.0805 | 0.2426 | 0.4953 | 0.0001 | 0.656 |
| 93 | 9.12 | 0.1150 | 0.3546 | 0.7292 | 0.0002 | 0.448 |
| 94 | 9.12 | 0.1184 | 0.3459 | 0.7026 | 0.0009 | 0.459 |
| 95 | 9.19 | 0.1181 | 0.3494 | 0.7116 | 0.0011 | 0.454 |
| 96 | 9.20 | 0.1144 | 0.3427 | 0.7021 | 0.0003 | 0.464 |
| 97 | 9.45 | 0.1284 | 0.4004 | 0.8306 | 0.0003 | 0.397 |
| 98 | 9.49 | 0.1192 | 0.3734 | 0.7739 | 0.0004 | 0.426 |
| 99 | 10.02 | 0.1023 | 0.2833 | 0.5715 | 0.0003 | 0.561 |
| 100 | 10.12 | 0.0999 | 0.2830 | 0.5727 | 0.0009 | 0.561 |
| 101 | 10.36 | 0.1229 | 0.3336 | 0.6716 | 0.0020 | 0.474 |
| 102 | 10.40 | 0.1324 | 0.3613 | 0.7287 | 0.0026 | 0.437 |
| 103 | 10.56 | 0.1570 | 0.4064 | 0.8095 | 0.0007 | 0.391 |
| 104 | 10.63 | 0.1494 | 0.3857 | 0.7658 | 0.0011 | 0.411 |
| 105 | 10.64 | 0.1457 | 0.3747 | 0.7435 | 0.0011 | 0.423 |
| 106 | 10.67 | 0.1391 | 0.3630 | 0.7230 | 0.0007 | 0.438 |
| 107 | 10.98 | 0.1394 | 0.3540 | 0.7016 | 0.0021 | 0.447 |
| 108 | 11.04 | 0.1364 | 0.3538 | 0.7036 | 0.0016 | 0.448 |
| 109 | 11.19 | 0.1496 | 0.3866 | 0.7695 | 0.0010 | 0.411 |
| 110 | 11.19 | 0.1529 | 0.3905 | 0.7761 | 0.0012 | 0.406 |
| 111 | 12.78 | 0.0418 | 0.1265 | 0.2596 | 0.0000 | 1.26 |
| 112 | 12.78 | 0.0418 | 0.1262 | 0.2590 | 0.0000 | 1.26 |
| 113 | 12.93 | 0.1343 | 0.4001 | 0.8211 | 0.0000 | 0.398 |
| 114 | 13.02 | 0.1346 | 0.3855 | 0.7863 | 0.0007 | 0.412 |
| 115 | 13.22 | 0.1260 | 0.3099 | 0.6116 | 0.0000 | 0.513 |
| 116 | 13.25 | 0.0433 | 0.1751 | 0.3795 | 0.0096 | 0.862 |
| 117 | 13.26 | 0.0445 | 0.1722 | 0.3708 | 0.0099 | 0.874 |
| 118 | 13.38 | 0.1359 | 0.3341 | 0.6586 | 0.0001 | 0.476 |
| 119 | 13.73 | 0.1513 | 0.3893 | 0.7771 | 0.0002 | 0.409 |
| 120 | 13.75 | 0.1527 | 0.3827 | 0.7600 | 0.0001 | 0.416 |
| 121 | 13.77 | 0.1520 | 0.4063 | 0.8167 | 0.0002 | 0.392 |
| 122 | 13.80 | 0.1441 | 0.3558 | 0.7043 | 0.0001 | 0.447 |
| 123 | 14.37 | 0.1450 | 0.3245 | 0.6290 | 0.0003 | 0.490 |
| 124 | 14.46 | 0.1656 | 0.3687 | 0.7141 | 0.0002 | 0.431 |
| 125 | 14.49 | 0.1681 | 0.4238 | 0.8418 | 0.0001 | 0.376 |
| 126 | 14.56 | 0.1533 | 0.3504 | 0.6828 | 0.0002 | 0.454 |
| 127 | 14.93 | 0.1201 | 0.2689 | 0.5215 | 0.0017 | 0.588 |
| 128 | 14.94 | 0.0878 | 0.2245 | 0.4469 | 0.0071 | 0.687 |
| 129 | 15.13 | 0.0705 | 0.1730 | 0.3416 | 0.0030 | 0.905 |
| 130 | 15.19 | 0.0936 | 0.2434 | 0.4862 | 0.0034 | 0.645 |
| 131 | 15.19 | 0.0718 | 0.1772 | 0.3496 | 0.0033 | 0.882 |
| 132 | 15.24 | 0.1104 | 0.2561 | 0.4995 | 0.0035 | 0.613 |
| 133 | 15.49 | 0.0890 | 0.2080 | 0.4070 | 0.0055 | 0.746 |
| 134 | 15.49 | 0.1236 | 0.2661 | 0.5113 | 0.0051 | 0.587 |
| 135 | 15.65 | 0.1286 | 0.2906 | 0.5646 | 0.0002 | 0.547 |
| 136 | 15.67 | 0.1692 | 0.3436 | 0.6523 | 0.0006 | 0.462 |
| 137 | 15.69 | 0.1780 | 0.3805 | 0.7306 | 0.0009 | 0.417 |
| 138 | 15.71 | 0.1578 | 0.3562 | 0.6918 | 0.0007 | 0.446 |
| 139 | 15.80 | 0.1833 | 0.3858 | 0.7368 | 0.0008 | 0.412 |
| 140 | 15.85 | 0.1579 | 0.3389 | 0.6491 | 0.0015 | 0.468 |
| 141 | 17.50 | 0.2964 | 0.5755 | 1.0732 | 0.0000 | 0.277 |
| 142 | 17.58 | 0.3068 | 0.5881 | 1.0932 | 0.0003 | 0.270 |
| 143 | 18.55 | 0.5023 | 0.8904 | 1.6252 | 0.0002 | 0.179 |
| 144 | 18.59 | 0.5344 | 0.9457 | 1.7251 | 0.0000 | 0.168 |
| 145 | 18.86 | 0.3550 | 0.6412 | 1.1731 | 0.0000 | 0.248 |
| 146 | 18.88 | 0.3683 | 0.6531 | 1.1904 | 0.0000 | 0.244 |
| 147 | 19.04 | 0.2448 | 0.4511 | 0.8293 | 0.0000 | 0.353 |
| 148 | 19.04 | 0.2697 | 0.4927 | 0.9043 | 0.0015 | 0.322 |
| 149 | 19.69 | 0.2020 | 0.3648 | 0.6664 | 0.0024 | 0.433 |
| 150 | 19.70 | 0.2647 | 0.4668 | 0.8489 | 0.0000 | 0.341 |

Over the whole mesh at 300 K, with the branches numbered by frequency and the means weighted by heat capacity:

| Branch | Mean THz | Heat capacity (kJ/(m³ K)) | Mean speed (km/s) | Mean width (THz) | Particle conductivity (mW/(m K)) |
| --- | --- | --- | --- | --- | --- |
| 1 | 1.42 | 19.6 | 1.326 | 0.0202 | 261.6 |
| 2 | 1.49 | 19.5 | 1.310 | 0.0209 | 226.5 |
| 3 | 1.60 | 19.5 | 1.230 | 0.0236 | 209.6 |
| 4 | 1.68 | 19.7 | 1.348 | 0.0247 | 158.4 |
| 5 | 1.85 | 19.6 | 1.355 | 0.0293 | 113.6 |
| 6 | 1.93 | 19.6 | 1.281 | 0.0313 | 102.7 |
| 7 | 2.05 | 19.6 | 1.453 | 0.0332 | 110.0 |
| 8 | 2.15 | 19.6 | 1.242 | 0.0364 | 79.6 |
| 9 | 2.27 | 19.6 | 1.191 | 0.0408 | 65.3 |
| 10 | 2.37 | 19.5 | 1.107 | 0.0426 | 51.5 |
| 11 | 2.49 | 19.5 | 1.099 | 0.0431 | 40.6 |
| 12 | 2.59 | 19.5 | 0.951 | 0.0463 | 27.5 |
| 13 | 2.71 | 19.5 | 0.932 | 0.0514 | 23.6 |
| 14 | 2.79 | 19.5 | 0.903 | 0.0543 | 20.0 |
| 15 | 2.86 | 19.4 | 0.759 | 0.0589 | 12.5 |
| 16 | 2.93 | 19.4 | 0.825 | 0.0587 | 17.2 |
| 17 | 3.04 | 19.4 | 0.705 | 0.0603 | 9.9 |
| 18 | 3.14 | 19.4 | 0.601 | 0.0635 | 7.7 |
| 19 | 3.21 | 19.4 | 0.533 | 0.0639 | 6.0 |
| 20 | 3.27 | 19.3 | 0.545 | 0.0616 | 6.1 |
| 21 | 3.34 | 19.3 | 0.584 | 0.0661 | 7.1 |
| 22 | 3.38 | 19.3 | 0.519 | 0.0629 | 5.5 |
| 23 | 3.44 | 19.3 | 0.426 | 0.0567 | 4.5 |
| 24 | 3.50 | 19.3 | 0.435 | 0.0606 | 4.0 |
| 25 | 3.56 | 19.3 | 0.409 | 0.0571 | 3.6 |
| 26 | 3.61 | 19.2 | 0.383 | 0.0577 | 3.4 |
| 27 | 3.68 | 19.2 | 0.454 | 0.0632 | 4.3 |
| 28 | 3.73 | 19.2 | 0.581 | 0.0686 | 7.2 |
| 29 | 3.80 | 19.2 | 0.645 | 0.0687 | 7.8 |
| 30 | 3.86 | 19.2 | 0.636 | 0.0772 | 6.6 |
| 31 | 3.93 | 19.1 | 0.569 | 0.0781 | 5.6 |
| 32 | 3.99 | 19.1 | 0.530 | 0.0781 | 4.8 |
| 33 | 4.06 | 19.1 | 0.565 | 0.0790 | 5.4 |
| 34 | 4.12 | 19.1 | 0.549 | 0.0825 | 4.5 |
| 35 | 4.18 | 19.1 | 0.606 | 0.0808 | 5.5 |
| 36 | 4.24 | 19.0 | 0.639 | 0.0799 | 6.3 |
| 37 | 4.36 | 19.0 | 0.579 | 0.0839 | 5.0 |
| 38 | 4.41 | 19.0 | 0.550 | 0.0844 | 4.6 |
| 39 | 4.49 | 19.0 | 0.642 | 0.0842 | 6.3 |
| 40 | 4.58 | 18.9 | 0.535 | 0.0872 | 4.2 |
| 41 | 4.70 | 18.9 | 0.523 | 0.0935 | 3.5 |
| 42 | 4.76 | 18.9 | 0.437 | 0.0954 | 2.6 |
| 43 | 4.86 | 18.8 | 0.617 | 0.0964 | 5.1 |
| 44 | 4.91 | 18.8 | 0.669 | 0.0935 | 6.6 |
| 45 | 4.99 | 18.8 | 0.648 | 0.1011 | 6.1 |
| 46 | 5.05 | 18.7 | 0.554 | 0.1120 | 4.1 |
| 47 | 5.13 | 18.7 | 0.553 | 0.1104 | 4.1 |
| 48 | 5.19 | 18.7 | 0.544 | 0.1124 | 3.4 |
| 49 | 5.28 | 18.6 | 0.469 | 0.1167 | 2.4 |
| 50 | 5.34 | 18.6 | 0.585 | 0.1166 | 3.7 |
| 51 | 5.42 | 18.6 | 0.466 | 0.1176 | 2.3 |
| 52 | 5.49 | 18.6 | 0.537 | 0.1247 | 3.1 |
| 53 | 5.59 | 18.5 | 0.474 | 0.1270 | 2.3 |
| 54 | 5.65 | 18.5 | 0.431 | 0.1291 | 1.8 |
| 55 | 5.73 | 18.5 | 0.344 | 0.1307 | 1.5 |
| 56 | 5.78 | 18.4 | 0.489 | 0.1278 | 2.4 |
| 57 | 5.87 | 18.4 | 0.405 | 0.1330 | 1.7 |
| 58 | 5.94 | 18.4 | 0.451 | 0.1372 | 2.1 |
| 59 | 6.01 | 18.3 | 0.495 | 0.1375 | 2.2 |
| 60 | 6.07 | 18.3 | 0.448 | 0.1392 | 1.9 |
| 61 | 6.14 | 18.3 | 0.496 | 0.1413 | 1.9 |
| 62 | 6.19 | 18.2 | 0.474 | 0.1428 | 1.9 |
| 63 | 6.26 | 18.2 | 0.422 | 0.1425 | 1.6 |
| 64 | 6.30 | 18.2 | 0.425 | 0.1407 | 1.7 |
| 65 | 6.40 | 18.1 | 0.476 | 0.1474 | 1.9 |
| 66 | 6.46 | 18.1 | 0.589 | 0.1479 | 2.9 |
| 67 | 6.54 | 18.1 | 0.529 | 0.1537 | 2.2 |
| 68 | 6.58 | 18.1 | 0.572 | 0.1498 | 2.6 |
| 69 | 6.64 | 18.0 | 0.531 | 0.1540 | 2.1 |
| 70 | 6.69 | 18.0 | 0.547 | 0.1539 | 2.3 |
| 71 | 6.77 | 18.0 | 0.656 | 0.1612 | 3.3 |
| 72 | 6.82 | 17.9 | 0.631 | 0.1613 | 2.9 |
| 73 | 6.89 | 17.9 | 0.640 | 0.1579 | 3.1 |
| 74 | 6.96 | 17.9 | 0.620 | 0.1576 | 3.2 |
| 75 | 7.03 | 17.8 | 0.724 | 0.1583 | 4.2 |
| 76 | 7.08 | 17.8 | 0.731 | 0.1556 | 3.8 |
| 77 | 7.17 | 17.7 | 0.704 | 0.1563 | 4.2 |
| 78 | 7.24 | 17.7 | 0.824 | 0.1540 | 5.0 |
| 79 | 7.35 | 17.7 | 0.797 | 0.1658 | 4.9 |
| 80 | 7.42 | 17.6 | 0.809 | 0.1727 | 4.6 |
| 81 | 7.52 | 17.6 | 0.716 | 0.1863 | 3.1 |
| 82 | 7.58 | 17.5 | 0.785 | 0.1881 | 3.6 |
| 83 | 7.70 | 17.5 | 0.709 | 0.2031 | 2.8 |
| 84 | 7.77 | 17.4 | 0.745 | 0.2016 | 3.3 |
| 85 | 7.88 | 17.4 | 0.815 | 0.2115 | 3.6 |
| 86 | 7.97 | 17.3 | 0.881 | 0.2133 | 4.0 |
| 87 | 8.17 | 17.2 | 0.608 | 0.2569 | 1.7 |
| 88 | 8.27 | 17.1 | 0.565 | 0.2412 | 1.6 |
| 89 | 8.50 | 17.0 | 0.536 | 0.2430 | 1.3 |
| 90 | 8.56 | 17.0 | 0.455 | 0.2535 | 0.9 |
| 91 | 8.66 | 16.9 | 0.476 | 0.2713 | 1.0 |
| 92 | 8.71 | 16.9 | 0.443 | 0.2589 | 1.1 |
| 93 | 8.91 | 16.7 | 0.415 | 0.3343 | 0.6 |
| 94 | 9.06 | 16.7 | 0.564 | 0.3206 | 1.3 |
| 95 | 9.32 | 16.5 | 0.603 | 0.2983 | 1.4 |
| 96 | 9.38 | 16.5 | 0.601 | 0.3030 | 1.3 |
| 97 | 9.94 | 16.1 | 0.675 | 0.3734 | 1.4 |
| 98 | 10.05 | 16.0 | 0.645 | 0.3297 | 1.7 |
| 99 | 10.25 | 15.9 | 0.427 | 0.3229 | 0.6 |
| 100 | 10.35 | 15.8 | 0.436 | 0.3240 | 0.6 |
| 101 | 10.50 | 15.7 | 0.477 | 0.3503 | 0.8 |
| 102 | 10.58 | 15.7 | 0.592 | 0.3545 | 1.0 |
| 103 | 10.87 | 15.5 | 0.589 | 0.3498 | 1.0 |
| 104 | 11.03 | 15.4 | 0.665 | 0.3643 | 1.2 |
| 105 | 11.26 | 15.2 | 0.837 | 0.3825 | 1.7 |
| 106 | 11.34 | 15.1 | 0.923 | 0.4038 | 1.9 |
| 107 | 11.56 | 15.0 | 0.877 | 0.3974 | 1.9 |
| 108 | 11.61 | 15.0 | 0.841 | 0.3957 | 1.8 |
| 109 | 11.96 | 14.7 | 1.193 | 0.4090 | 3.3 |
| 110 | 12.01 | 14.7 | 1.089 | 0.3986 | 2.8 |
| 111 | 12.99 | 14.0 | 0.227 | 0.2528 | 0.4 |
| 112 | 13.02 | 14.0 | 0.249 | 0.2082 | 0.6 |
| 113 | 13.17 | 13.8 | 0.451 | 0.2443 | 1.0 |
| 114 | 13.22 | 13.8 | 0.431 | 0.2194 | 0.9 |
| 115 | 13.30 | 13.7 | 0.346 | 0.2692 | 0.4 |
| 116 | 13.40 | 13.7 | 0.341 | 0.2448 | 0.4 |
| 117 | 13.45 | 13.6 | 0.301 | 0.2180 | 0.4 |
| 118 | 13.48 | 13.6 | 0.282 | 0.2664 | 0.3 |
| 119 | 13.70 | 13.5 | 0.381 | 0.3702 | 0.4 |
| 120 | 13.76 | 13.4 | 0.373 | 0.3676 | 0.4 |
| 121 | 14.08 | 13.2 | 0.453 | 0.3757 | 0.5 |
| 122 | 14.14 | 13.1 | 0.549 | 0.3710 | 0.6 |
| 123 | 14.31 | 13.0 | 0.485 | 0.3744 | 0.6 |
| 124 | 14.38 | 13.0 | 0.455 | 0.3563 | 0.5 |
| 125 | 14.65 | 12.8 | 0.509 | 0.2994 | 0.7 |
| 126 | 14.72 | 12.7 | 0.434 | 0.2911 | 0.6 |
| 127 | 14.87 | 12.6 | 0.356 | 0.2479 | 0.4 |
| 128 | 14.93 | 12.6 | 0.410 | 0.2426 | 0.6 |
| 129 | 15.02 | 12.5 | 0.378 | 0.2511 | 0.5 |
| 130 | 15.08 | 12.4 | 0.429 | 0.2769 | 0.5 |
| 131 | 15.21 | 12.3 | 0.455 | 0.2979 | 0.6 |
| 132 | 15.27 | 12.3 | 0.416 | 0.3029 | 0.5 |
| 133 | 15.39 | 12.2 | 0.217 | 0.2747 | 0.1 |
| 134 | 15.41 | 12.2 | 0.193 | 0.2541 | 0.1 |
| 135 | 15.49 | 12.1 | 0.328 | 0.3401 | 0.3 |
| 136 | 15.53 | 12.1 | 0.226 | 0.3520 | 0.1 |
| 137 | 15.69 | 12.0 | 0.299 | 0.3678 | 0.2 |
| 138 | 15.74 | 12.0 | 0.302 | 0.3661 | 0.2 |
| 139 | 15.81 | 11.9 | 0.266 | 0.3574 | 0.1 |
| 140 | 15.87 | 11.9 | 0.172 | 0.3533 | 0.1 |
| 141 | 17.73 | 10.5 | 0.432 | 0.7139 | 0.2 |
| 142 | 17.83 | 10.5 | 0.403 | 0.7337 | 0.2 |
| 143 | 18.27 | 10.2 | 0.599 | 0.7073 | 0.4 |
| 144 | 18.42 | 10.0 | 0.356 | 0.6980 | 0.1 |
| 145 | 18.58 | 9.9 | 0.519 | 0.6782 | 0.3 |
| 146 | 18.68 | 9.9 | 0.414 | 0.6933 | 0.2 |
| 147 | 19.13 | 9.6 | 0.151 | 0.4705 | 0.0 |
| 148 | 19.14 | 9.6 | 0.150 | 0.4866 | 0.0 |
| 149 | 19.49 | 9.3 | 0.352 | 0.4340 | 0.2 |
| 150 | 19.49 | 9.3 | 0.348 | 0.4393 | 0.2 |

The heat capacity comes to 2.48 MJ/(m³ K), and the last column to 1.85 W/(m K). The mean mode moves at 0.61 km/s and has a width of 0.19 THz, against a mean spacing between branches of 19.70/150 = 0.13 THz. Weighted by the particle conductivity, the median speed is 1.89 km/s, the median lifetime 7.8 ps and the median mean free path 16 nm.

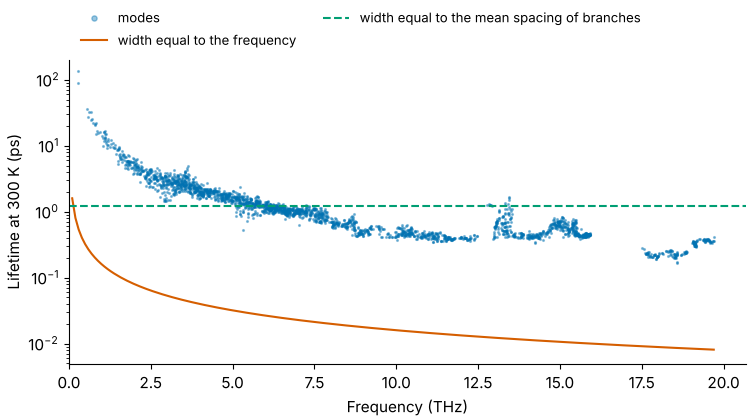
The lifetimes at 300 K of 2,500 modes of S5, picked at random from the mesh's distinct wave vectors. Modes below the dashed line overlap their neighbours, as do some above it where branches crowd. Below the solid line a mode would hardly oscillate, and none of those drawn lies there.

#### The conductivity

Conductivities are in W/(m K). x, y and z are the Cartesian axes in which the conventional cell's unit vectors are a = (−1.000, 0.000, 0.006), b = (0.000, 1.000, 0.000), c = (0.010, 0.000, −1.000).

| T (K) | xx | yy | zz | yz | xz | xy | Mean as particles | Mean between branches | Mean in total | Width ÷ frequency, capped at 100%, mean by heat capacity |
| --- | --- | --- | --- | --- | --- | --- | --- | --- | --- | --- |
| 50 | 26.917 | 25.157 | 16.598 | 0.000 | 2.136 | 0.000 | 22.839 | 0.051 | 22.891 | 0.1% |
| 100 | 8.571 | 8.318 | 5.059 | 0.000 | 0.615 | 0.000 | 7.087 | 0.229 | 7.316 | 0.6% |
| 150 | 5.258 | 5.144 | 3.068 | 0.000 | 0.369 | 0.000 | 4.120 | 0.370 | 4.490 | 1.0% |
| 200 | 3.949 | 3.879 | 2.313 | 0.000 | 0.281 | 0.000 | 2.912 | 0.468 | 3.380 | 1.4% |
| 300 | 2.818 | 2.784 | 1.705 | 0.000 | 0.213 | 0.000 | 1.848 | 0.588 | 2.436 | 2.3% |
| 400 | 2.306 | 2.288 | 1.453 | 0.000 | 0.184 | 0.000 | 1.360 | 0.656 | 2.016 | 3.1% |
| 500 | 2.011 | 2.002 | 1.317 | 0.000 | 0.167 | 0.000 | 1.078 | 0.699 | 1.776 | 3.9% |
| 600 | 1.818 | 1.814 | 1.232 | 0.000 | 0.155 | 0.000 | 0.894 | 0.728 | 1.621 | 4.7% |
| 750 | 1.628 | 1.626 | 1.150 | 0.000 | 0.142 | 0.000 | 0.712 | 0.756 | 1.468 | 5.9% |
| 900 | 1.500 | 1.500 | 1.097 | 0.000 | 0.132 | 0.000 | 0.592 | 0.773 | 1.365 | 7.1% |

At 300 K the principal values are 1.67, 2.78 and 2.86, and the terms between branches give 24% of the mean. From 300 to 600 K the mean goes as T to the power −0.59, where particles with a classical heat capacity would give −1. The value at 50 K hangs on few modes, and is the least sure.

With the heat capacity C, the mean conductivity gives the diffusivity κ/C, which sets how fast a change of temperature spreads, and the effusivity √(κC), which sets how much heat a surface takes up.

| T (K) | κ (W/(m K)) | C (MJ/(m³ K)) | Diffusivity (mm²/s) | Effusivity (W √s/(m² K)) |
| --- | --- | --- | --- | --- |
| 100 | 7.32 | 1.23 | 5.96 | 3000 |
| 300 | 2.44 | 2.48 | 0.983 | 2460 |
| 600 | 1.62 | 2.82 | 0.574 | 2140 |

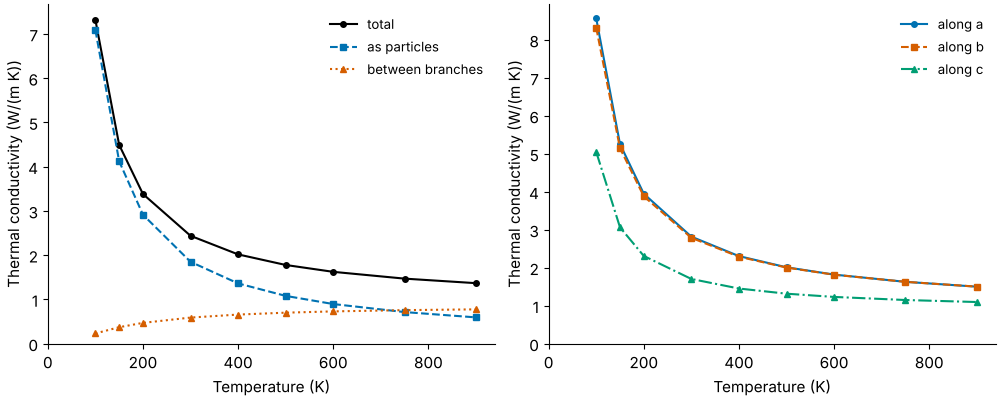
The lattice's thermal conductivity of S5, from the first run (on a mesh, with Lorentzian lines), as the mean over directions with its two parts (left), and in total along the conventional cell's axes (right).

#### Which phonons carry it

| Frequency (THz) | Particle conductivity at 300 K (mW/(m K)) |
| --- | --- |
| 0.00 to 0.99 | 516.5 |
| 0.99 to 1.97 | 714.5 |
| 1.97 to 2.96 | 283.4 |
| 2.96 to 3.94 | 94.5 |
| 3.94 to 4.93 | 60.5 |
| 4.93 to 5.91 | 43.8 |
| 5.91 to 6.90 | 34.6 |
| 6.90 to 7.88 | 44.6 |
| 7.88 to 8.87 | 15.2 |
| 8.87 to 9.85 | 5.6 |
| 9.85 to 10.84 | 5.7 |
| 10.84 to 11.82 | 11.6 |
| 11.82 to 12.81 | 3.3 |
| 12.81 to 13.79 | 4.9 |
| 13.79 to 14.78 | 3.5 |
| 14.78 to 15.76 | 4.1 |
| 15.76 to 16.75 | 0.3 |
| 16.75 to 17.73 | 0.1 |
| 17.73 to 18.72 | 1.1 |
| 18.72 to 19.71 | 0.4 |

| Mean free path up to (nm) | Share of the particle conductivity |
| --- | --- |
| 0.24 | 0.4% |
| 0.48 | 2.2% |
| 0.96 | 6.8% |
| 1.9 | 14.7% |
| 3.9 | 21.7% |
| 7.7 | 32.6% |
| 15 | 49.4% |
| 31 | 69.5% |
| 62 | 83.2% |
| 124 | 89.7% |
| 247 | 96.0% |

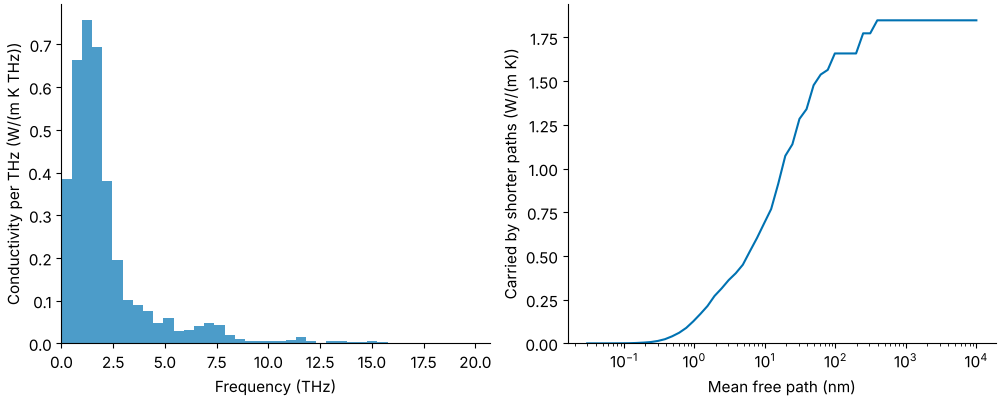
Which phonons of S5 carry the particle part of the conductivity at 300 K, by frequency (left) and accumulated over mean free path (right). Half of it comes from under 1.5 THz, and half from paths shorter than 16 nm.

Walls a distance L apart add a rate of about v/L to each mode. This is the mean conductivity with them, taking the terms between branches as unchanged, beside that of an isotopically pure crystal.

| T (K) | Large crystal | L = 10 nm | L = 30 nm | L = 100 nm | L = 1,000 nm | No isotopes |
| --- | --- | --- | --- | --- | --- | --- |
| 100 | 7.32 | 1.52 | 2.57 | 4.03 | 6.32 | 7.39 |
| 300 | 2.44 | 1.40 | 1.73 | 2.05 | 2.36 | 2.44 |
| 600 | 1.62 | 1.24 | 1.39 | 1.51 | 1.60 | 1.62 |

#### Convergence

At 300 K, as means over directions in W/(m K):

| Run | Wave vectors | Range of the constants (Å) | As particles | Between branches | Total |
| --- | --- | --- | --- | --- | --- |
| Main | 144 | 5.24 | 1.848 | 0.588 | 2.436 |
| Coarser mesh | 36 | 5.24 | 1.497 | 0.632 | 2.130 |
| Coarser mesh and shorter range | 36 | 4.30 | 1.360 | 0.638 | 1.998 |

The runs' differences give an error bar on the mean at 300 K. Where the finer mesh gives more, what a mesh misses is taken to go as its spacing.

| Source | Arithmetic | Change (W/(m K)) |
| --- | --- | --- |
| Mesh, carried on to an endless one | (2.436 − 2.130)/(∛(144/36) − 1) | 0.521 |
| Range of the constants | 1.998 − 2.130 | −0.132 |

The root of the sum of their squares is 0.537 W/(m K).

A finite mesh misses the longest sound waves, and relaxation times treat collisions that keep the crystal momentum as if they resisted the flow. Both tend to make the value too low, and leaving out four-phonon scattering and defects makes it too high.

### The polymorph's values

At 300 K the mean is 2.4 ± 0.5 W/(m K). That bar is the mean's alone, and covers the mesh and the range of the third-order constants, but those constants weren't tested against DFT for S5. It doesn't cover the harmonic supercell's size, four-phonon scattering, the shift of frequencies with temperature or defects, which may matter more.

At 300 K S5 conducts 2.82, 2.78 and 1.70 W/(m K) along its conventional axes a, b and c. Half of its particle part comes from mean free paths under 16 nm, and grains of 30 nm would bring the mean down to 1.73 W/(m K).

A screw axis or glide plane pairs bands on the zone's faces. Where the mesh has points there, their heat can be counted as coherence, so that share may be too high and the particle part too low. The total is hardly affected, but the figures for grains and free paths rest on the particle part. Along the cell's longest repeat S5 conducts 1.71 W/(m K) at 300 K on the main mesh, and 0.983 on the coarser one. The main mesh is fine along that line and coarse across it, which can overstate the sound waves that run that way. So that value and the anisotropy aren't converged. In S5 a coarser mesh changes the value at 300 K by −13%, so it isn't converged to better than that. This is the lattice's part alone. If it is a metal, as in the DFT that relaxed it, the electrons carry heat too and scatter the phonons, and both are left out. The potential has no spins, so magnetic order, its heat capacity and its coupling to the lattice are left out. No separate long-range electric term is added to the phonons, so the splitting of longitudinal from transverse optical modes is missing at Γ and rough near it. The values are for a perfect crystal, and assume that the phase survives at each temperature.

## Powder patterns and thermal motion of polymorph S5

DFT here is VASP in r²SCAN+rVV10.

The phonons here are calculated in the learned interatomic potential that was used for the structure search.

A powder pattern is how a laboratory would recognise the phase. The lines' places follow from the cell by Bragg's law, λ = 2d sin θ, and their strengths from the structure factor F = Σ f·exp(−2π² g·U·g)·exp(2πi g·r), summed over the atoms. Here g is the reciprocal vector of length 1/d, r an atom's place, U its tensor of mean square displacements, and f its scattering strength. For X-rays f starts at the atomic number and falls with sin θ/λ, and for neutrons it's a fixed length, which doesn't grow with the atomic number. Both come from standard tables for neutral, natural atoms. The wavelength is set to λ = 1.5406 Å (copper Kα₁) throughout.

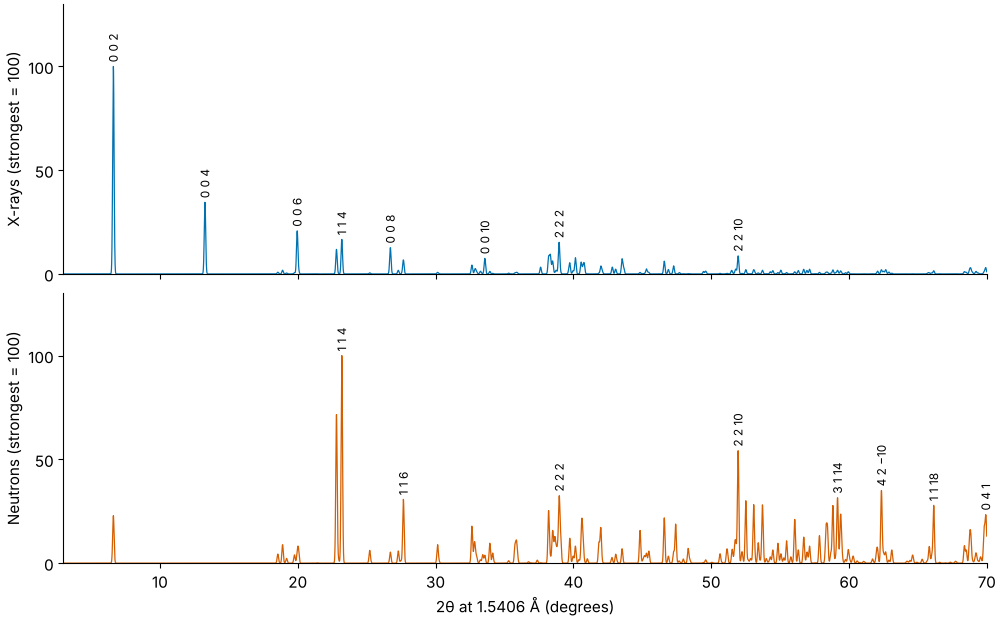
The calculated powder pattern of S5, for X-rays (top) and neutrons (bottom). Lines are given a full width of 0.12°, and some strong peaks are labelled, in the conventional cell of S5, by the reflection that adds the most at their top.

### Polymorph S5

DFT's static cell, in Cc, has a = 9.505, b = 5.367 and c = 26.418 Å, with α = 90.0°, β = 90.2° and γ = 90.0°. The thermal strain comes from the learned potential's phonons in twelve strained cells. To first order it is the elastic compliance times Σ E·γ/V, where E is a mode's energy with its zero-point part, γ its Grüneisen tensor and V the volume. At 300 K that gives 0.53%, 0.34% and 0.95% along a, b and c. The cell then has a = 9.555, b = 5.385 and c = 26.668 Å, with α = 90.0°, β = 90.4° and γ = 90.0°, which is 1.8% larger in volume. The fractional coordinates are left as DFT's.

#### Thermal motion

An atom of mass m has U = Σ E·e·e*/(m·ω²), averaged over the mesh's wave vectors and summed over the branches, where E is a mode's energy with its zero-point part and e the atom's part of its eigenvector. These come from the learned potential's harmonic phonons, on a mesh of 12×12×2. A finite mesh misses a little of the longest waves' motion. At 300 K the distinct sites have the following, in Å², with B = 8π²U for the mean.

| Element and Wyckoff letter | x | y | z | Least U | Middle | Greatest | Mean U | B |
| --- | --- | --- | --- | --- | --- | --- | --- | --- |
| O a | 0.1587 | 0.3161 | 0.9606 | 0.0077 | 0.0085 | 0.0100 | 0.0087 | 0.69 |
| O a | 0.4844 | 0.6842 | 0.5565 | 0.0077 | 0.0085 | 0.0100 | 0.0087 | 0.69 |
| F a | 0.4265 | 0.6986 | 0.7757 | 0.0069 | 0.0167 | 0.0201 | 0.0145 | 1.15 |
| F a | 0.2177 | 0.6966 | 0.2415 | 0.0069 | 0.0167 | 0.0200 | 0.0145 | 1.15 |
| F a | 0.4594 | 0.8060 | 0.2961 | 0.0063 | 0.0157 | 0.0204 | 0.0141 | 1.12 |
| F a | 0.3529 | 0.7754 | 0.0831 | 0.0091 | 0.0124 | 0.0227 | 0.0147 | 1.16 |
| F a | 0.4510 | 0.0294 | 0.7004 | 0.0077 | 0.0149 | 0.0190 | 0.0139 | 1.09 |
| F a | 0.2967 | 0.4784 | 0.8539 | 0.0079 | 0.0181 | 0.0267 | 0.0176 | 1.39 |
| F a | 0.0293 | 0.6923 | 0.3685 | 0.0067 | 0.0197 | 0.0205 | 0.0156 | 1.23 |
| F a | 0.1126 | 0.3039 | 0.1228 | 0.0077 | 0.0158 | 0.0206 | 0.0147 | 1.16 |
| F a | 0.1850 | 0.8084 | 0.7208 | 0.0063 | 0.0157 | 0.0204 | 0.0141 | 1.12 |
| F a | 0.1937 | 0.9723 | 0.8165 | 0.0077 | 0.0149 | 0.0190 | 0.0139 | 1.09 |
| F a | 0.0330 | 0.8047 | 0.8940 | 0.0077 | 0.0158 | 0.0206 | 0.0147 | 1.16 |
| F a | 0.1161 | 0.8062 | 0.1485 | 0.0067 | 0.0197 | 0.0205 | 0.0156 | 1.23 |
| F a | 0.3490 | 0.5228 | 0.6637 | 0.0079 | 0.0181 | 0.0267 | 0.0176 | 1.39 |
| F a | 0.2908 | 0.7769 | 0.9344 | 0.0091 | 0.0124 | 0.0227 | 0.0147 | 1.16 |
| Fe a | 0.4866 | 0.4700 | 0.6139 | 0.0073 | 0.0074 | 0.0088 | 0.0078 | 0.62 |
| Fe a | 0.1582 | 0.5307 | 0.9033 | 0.0073 | 0.0074 | 0.0088 | 0.0078 | 0.62 |
| Fe a | 0.1506 | 0.4989 | 0.6852 | 0.0062 | 0.0070 | 0.0080 | 0.0070 | 0.56 |
| Fe a | 0.3224 | 0.9991 | 0.2585 | 0.0060 | 0.0066 | 0.0076 | 0.0067 | 0.53 |
| Fe a | 0.4943 | 0.5028 | 0.8319 | 0.0062 | 0.0070 | 0.0080 | 0.0070 | 0.56 |
| Pd a | 0.0714 | 0.0499 | 0.0052 | 0.0054 | 0.0060 | 0.0100 | 0.0071 | 0.56 |
| Pd a | 0.3215 | 0.7008 | 0.5086 | 0.0052 | 0.0061 | 0.0100 | 0.0071 | 0.56 |
| Pd a | 0.0717 | 0.5500 | 0.0120 | 0.0054 | 0.0060 | 0.0100 | 0.0071 | 0.56 |
| Pd a | 0.3216 | 0.2079 | 0.5088 | 0.0053 | 0.0056 | 0.0097 | 0.0068 | 0.54 |

| T (K) | Mean U of O | Mean U of F | Mean U of Fe | Mean U of Pd |
| --- | --- | --- | --- | --- |
| 0 | 0.0029 | 0.0044 | 0.0017 | 0.0013 |
| 100 | 0.0042 | 0.0065 | 0.0029 | 0.0027 |
| 200 | 0.0064 | 0.0105 | 0.0050 | 0.0048 |
| 300 | 0.0087 | 0.0150 | 0.0073 | 0.0070 |
| 400 | 0.0112 | 0.0196 | 0.0096 | 0.0093 |
| 600 | 0.0163 | 0.0290 | 0.0143 | 0.0139 |
| 900 | 0.0242 | 0.0433 | 0.0213 | 0.0208 |

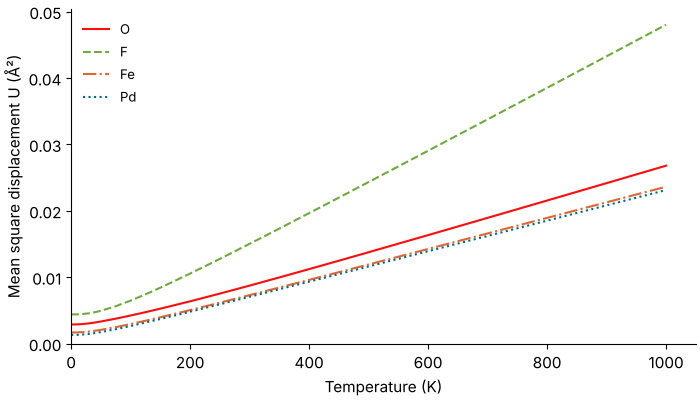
The harmonic mean square displacement along one direction in S5, averaged over directions and over each element's atoms. What remains at 0 K is zero-point motion.

#### The strongest X-ray line, worked through

For 0 0 2, d = 13.3340 Å, so 2θ = 6.62° and sin θ/λ = 0.0375 per Å. Each element's sum is over its atoms in the calculated cell of 50, and holds their phases and thermal factors.

| Element | f (electrons) | Sum, real part | Imaginary part |
| --- | --- | --- | --- |
| O | 7.88 | 3.273 | 0.354 |
| F | 8.90 | −9.688 | −1.039 |
| Fe | 25.60 | −3.416 | −0.364 |
| Pd | 45.56 | 7.941 | 0.865 |

Adding f times each sum gives |F| = 215.3 electrons. The line's strength is |F|² times the number of equivalent reflections, 2, times the Lorentz and polarisation factor (1 + cos²2θ)/(sin²θ·cos θ) = 596.3. Neutrons have the same form without the factor 1 + cos²2θ.

#### Lines

From 2θ = 3.1° to 70°, 172 distinct reflections reach 1% of the strongest for X-rays or for neutrons. These are the 150 strongest. Reflections that overlap are listed apart.

| h k l | d (Å) | 2θ (°) | Equivalents | X-ray F (electrons) | X-ray strength (strongest = 100) | Neutron F (fm) | Neutron strength (strongest = 100) |
| --- | --- | --- | --- | --- | --- | --- | --- |
| 0 0 2 | 13.3340 | 6.62 | 2 | 215.3 | 100.0 | 21.2 | 22.9 |
| 0 0 4 | 6.6670 | 13.27 | 2 | 254.8 | 34.5 | 1.3 | 0.0 |
| 2 0 0 | 4.7775 | 18.56 | 2 | 55.8 | 0.8 | 25.9 | 4.4 |
| 1 1 0 | 4.6912 | 18.90 | 4 | 58.7 | 1.8 | 26.5 | 8.9 |
| 1 1 −1 | 4.6228 | 19.18 | 4 | 27.4 | 0.4 | 12.0 | 1.8 |
| 2 0 2 | 4.4884 | 19.76 | 2 | 50.8 | 0.6 | 26.0 | 3.9 |
| 0 0 6 | 4.4447 | 19.96 | 2 | 297.3 | 20.4 | 25.9 | 3.8 |
| 1 1 −2 | 4.4297 | 20.03 | 4 | 41.6 | 0.8 | 19.9 | 4.5 |
| 1 1 2 | 4.4210 | 20.07 | 4 | 40.1 | 0.7 | 16.0 | 2.9 |
| 2 0 −4 | 3.8951 | 22.81 | 2 | 260.3 | 11.8 | 127.5 | 71.7 |
| 2 0 4 | 3.8717 | 22.95 | 2 | 27.6 | 0.1 | 19.7 | 1.7 |
| 1 1 4 | 3.8310 | 23.20 | 4 | 222.1 | 16.6 | 108.2 | 100.0 |
| 1 1 −5 | 3.5280 | 25.22 | 4 | 42.7 | 0.5 | 29.0 | 6.1 |
| 0 0 8 | 3.3335 | 26.72 | 2 | 318.1 | 12.7 | 40.4 | 5.3 |
| 2 0 −6 | 3.2645 | 27.30 | 2 | 121.3 | 1.8 | 43.4 | 5.9 |
| 1 1 6 | 3.2215 | 27.67 | 4 | 169.5 | 6.7 | 70.9 | 30.6 |
| 1 1 −7 | 2.9619 | 30.15 | 4 | 61.8 | 0.7 | 41.1 | 8.7 |
| 3 1 0 | 2.7414 | 32.64 | 4 | 160.8 | 4.2 | 63.1 | 17.8 |
| 3 1 −1 | 2.7285 | 32.80 | 4 | 30.2 | 0.1 | 30.8 | 4.2 |
| 3 1 1 | 2.7255 | 32.83 | 4 | 30.4 | 0.1 | 32.7 | 4.7 |
| 1 1 −8 | 2.7214 | 32.89 | 4 | 116.5 | 2.2 | 29.6 | 3.8 |
| 1 1 8 | 2.7133 | 32.99 | 4 | 74.3 | 0.9 | 25.5 | 2.8 |
| 0 2 0 | 2.6925 | 33.25 | 2 | 117.5 | 1.1 | 26.8 | 1.5 |
| 0 2 1 | 2.6789 | 33.42 | 4 | 17.9 | 0.0 | 30.5 | 4.0 |
| 0 0 10 | 2.6668 | 33.58 | 2 | 313.0 | 7.5 | 42.2 | 3.8 |
| 0 2 2 | 2.6392 | 33.94 | 4 | 90.3 | 1.2 | 48.2 | 9.6 |
| 3 1 −3 | 2.6237 | 34.15 | 4 | 45.6 | 0.3 | 34.4 | 4.9 |
| 1 1 −9 | 2.5088 | 35.76 | 4 | 60.1 | 0.5 | 46.1 | 8.0 |
| 1 1 9 | 2.5017 | 35.87 | 4 | 67.6 | 0.6 | 49.7 | 9.2 |
| 0 2 4 | 2.4966 | 35.94 | 4 | 56.2 | 0.4 | 28.1 | 2.9 |
| 4 0 0 | 2.3887 | 37.63 | 2 | 233.8 | 3.3 | 10.2 | 0.2 |
| 4 0 −2 | 2.3539 | 38.20 | 2 | 361.4 | 7.6 | 122.3 | 25.0 |
| 4 0 2 | 2.3487 | 38.29 | 2 | 253.9 | 3.7 | 28.5 | 1.4 |
| 2 2 0 | 2.3456 | 38.34 | 4 | 237.0 | 6.4 | 23.3 | 1.8 |
| 3 1 −6 | 2.3390 | 38.46 | 4 | 61.2 | 0.4 | 32.7 | 3.5 |
| 2 2 −1 | 2.3372 | 38.49 | 4 | 176.7 | 3.6 | 40.2 | 5.3 |
| 2 2 1 | 2.3360 | 38.51 | 4 | 136.5 | 2.1 | 7.5 | 0.2 |
| 2 0 −10 | 2.3349 | 38.53 | 2 | 81.0 | 0.4 | 73.8 | 9.0 |
| 3 1 6 | 2.3276 | 38.65 | 4 | 63.5 | 0.5 | 59.4 | 11.5 |
| 1 1 −10 | 2.3215 | 38.76 | 4 | 102.4 | 1.2 | 42.2 | 5.8 |
| 1 1 10 | 2.3153 | 38.87 | 4 | 30.8 | 0.1 | 46.9 | 7.1 |
| 2 2 −2 | 2.3114 | 38.93 | 4 | 219.6 | 5.4 | 21.4 | 1.5 |
| 2 2 2 | 2.3089 | 38.98 | 4 | 316.2 | 11.1 | 95.9 | 29.6 |
| 0 2 6 | 2.3029 | 39.08 | 4 | 54.4 | 0.3 | 58.4 | 10.9 |
| 2 2 3 | 2.2662 | 39.74 | 4 | 210.4 | 4.7 | 62.1 | 12.0 |
| 4 0 −4 | 2.2533 | 39.98 | 2 | 174.1 | 1.6 | 46.8 | 3.4 |
| 4 0 4 | 2.2442 | 40.15 | 2 | 388.0 | 7.8 | 73.3 | 8.2 |
| 3 1 −7 | 2.2310 | 40.40 | 4 | 17.4 | 0.0 | 23.4 | 1.7 |
| 0 0 12 | 2.2223 | 40.56 | 2 | 321.1 | 5.2 | 51.6 | 4.0 |
| 3 1 7 | 2.2194 | 40.62 | 4 | 86.0 | 0.7 | 76.0 | 17.3 |
| 2 2 −4 | 2.2148 | 40.70 | 4 | 172.2 | 3.0 | 56.2 | 9.4 |
| 2 2 4 | 2.2105 | 40.79 | 4 | 211.7 | 4.5 | 14.4 | 0.6 |
| 0 2 7 | 2.1988 | 41.02 | 4 | 27.9 | 0.1 | 26.7 | 2.1 |
| 1 1 −11 | 2.1565 | 41.86 | 4 | 59.8 | 0.3 | 58.0 | 9.6 |
| 1 1 11 | 2.1510 | 41.97 | 4 | 33.9 | 0.1 | 35.3 | 3.5 |
| 2 2 −5 | 2.1496 | 42.00 | 4 | 195.5 | 3.6 | 70.0 | 13.8 |
| 3 1 8 | 2.1117 | 42.79 | 4 | 54.8 | 0.3 | 28.8 | 2.3 |
| 4 0 −6 | 2.1097 | 42.83 | 2 | 263.0 | 3.1 | 21.2 | 0.6 |
| 4 0 6 | 2.0985 | 43.07 | 2 | 227.9 | 2.3 | 55.0 | 4.1 |
| 2 2 −6 | 2.0771 | 43.54 | 4 | 287.7 | 7.2 | 51.3 | 7.0 |
| 2 2 6 | 2.0718 | 43.65 | 4 | 181.4 | 2.8 | 3.1 | 0.0 |
| 2 0 −12 | 2.0199 | 44.83 | 2 | 130.4 | 0.7 | 107.9 | 14.6 |
| 3 1 −9 | 2.0178 | 44.88 | 4 | 22.3 | 0.0 | 26.5 | 1.8 |
| 1 1 12 | 2.0059 | 45.16 | 4 | 50.8 | 0.2 | 35.4 | 3.1 |
| 2 2 −7 | 2.0002 | 45.30 | 4 | 175.1 | 2.4 | 43.6 | 4.7 |
| 0 2 9 | 1.9927 | 45.48 | 4 | 59.5 | 0.3 | 46.4 | 5.3 |
| 4 0 −8 | 1.9476 | 46.60 | 2 | 407.7 | 6.2 | 136.3 | 21.9 |
| 4 0 8 | 1.9358 | 46.90 | 2 | 241.6 | 2.1 | 53.7 | 3.4 |
| 2 2 −8 | 1.9211 | 47.28 | 4 | 233.0 | 3.9 | 48.3 | 5.3 |
| 2 2 8 | 1.9155 | 47.42 | 4 | 24.5 | 0.0 | 90.3 | 18.6 |
| 0 2 10 | 1.8947 | 47.98 | 4 | 37.1 | 0.1 | 29.8 | 2.0 |
| 1 1 −13 | 1.8817 | 48.33 | 4 | 45.1 | 0.1 | 56.4 | 7.0 |
| 1 1 13 | 1.8774 | 48.45 | 4 | 31.0 | 0.1 | 26.6 | 1.6 |
| 2 2 9 | 1.8363 | 49.60 | 4 | 145.6 | 1.4 | 27.4 | 1.6 |
| 5 1 0 | 1.8009 | 50.65 | 4 | 62.8 | 0.2 | 45.1 | 4.2 |
| 4 0 −10 | 1.7850 | 51.13 | 2 | 66.5 | 0.1 | 65.9 | 4.4 |
| 4 2 −1 | 1.7834 | 51.18 | 4 | 45.0 | 0.1 | 38.5 | 3.0 |
| 4 2 −2 | 1.7722 | 51.53 | 4 | 71.2 | 0.3 | 55.5 | 6.1 |
| 5 1 −3 | 1.7672 | 51.69 | 4 | 22.7 | 0.0 | 34.1 | 2.3 |
| 2 0 14 | 1.7655 | 51.74 | 2 | 95.8 | 0.3 | 83.7 | 6.9 |
| 2 2 −10 | 1.7640 | 51.78 | 4 | 185.0 | 2.0 | 25.1 | 1.2 |
| 5 1 3 | 1.7630 | 51.81 | 4 | 31.8 | 0.1 | 45.0 | 4.0 |
| 2 2 10 | 1.7585 | 51.96 | 4 | 387.1 | 8.7 | 165.2 | 53.5 |
| 4 2 3 | 1.7502 | 52.22 | 4 | 60.8 | 0.2 | 46.4 | 4.2 |
| 1 3 2 | 1.7486 | 52.27 | 4 | 36.8 | 0.1 | 30.4 | 1.8 |
| 5 1 −4 | 1.7413 | 52.51 | 4 | 191.1 | 2.1 | 125.1 | 30.1 |
| 3 1 −12 | 1.7310 | 52.85 | 4 | 37.0 | 0.1 | 31.3 | 1.9 |
| 4 2 4 | 1.7239 | 53.08 | 4 | 181.9 | 1.8 | 119.6 | 27.1 |
| 3 1 12 | 1.7217 | 53.15 | 4 | 100.4 | 0.6 | 39.4 | 2.9 |
| 0 2 12 | 1.7139 | 53.42 | 4 | 94.7 | 0.5 | 72.5 | 9.8 |
| 1 3 4 | 1.7049 | 53.72 | 4 | 181.2 | 1.8 | 120.1 | 26.8 |
| 5 1 5 | 1.7032 | 53.78 | 4 | 27.5 | 0.0 | 35.4 | 2.3 |
| 4 2 −5 | 1.6968 | 54.00 | 4 | 40.5 | 0.1 | 34.6 | 2.2 |
| 2 2 −11 | 1.6884 | 54.29 | 4 | 141.6 | 1.1 | 40.5 | 3.0 |
| 2 2 11 | 1.6831 | 54.47 | 4 | 175.2 | 1.6 | 59.2 | 6.4 |
| 5 1 −6 | 1.6726 | 54.84 | 4 | 111.9 | 0.6 | 72.7 | 9.5 |
| 0 0 16 | 1.6667 | 55.05 | 2 | 264.6 | 1.8 | 64.0 | 3.7 |
| 4 2 −6 | 1.6606 | 55.27 | 4 | 40.4 | 0.1 | 37.3 | 2.5 |
| 4 2 6 | 1.6552 | 55.47 | 4 | 115.7 | 0.7 | 78.1 | 10.8 |
| 3 1 −13 | 1.6468 | 55.78 | 4 | 21.3 | 0.0 | 41.7 | 3.0 |
| 1 3 −6 | 1.6404 | 56.02 | 4 | 41.9 | 0.1 | 30.0 | 1.6 |
| 1 3 6 | 1.6390 | 56.06 | 4 | 141.5 | 1.0 | 107.5 | 20.0 |
| 4 0 −12 | 1.6323 | 56.32 | 2 | 260.6 | 1.6 | 79.3 | 5.4 |
| 4 0 12 | 1.6219 | 56.71 | 2 | 302.0 | 2.2 | 109.6 | 10.2 |
| 4 2 −7 | 1.6207 | 56.75 | 4 | 51.5 | 0.1 | 43.4 | 3.2 |
| 2 2 −12 | 1.6158 | 56.95 | 4 | 187.1 | 1.6 | 46.7 | 3.7 |
| 4 2 7 | 1.6148 | 56.98 | 4 | 33.1 | 0.1 | 34.4 | 2.0 |
| 2 2 12 | 1.6107 | 57.14 | 4 | 219.9 | 2.3 | 69.7 | 8.2 |
| 6 0 0 | 1.5925 | 57.86 | 2 | 181.5 | 0.7 | 126.8 | 13.3 |
| 5 1 8 | 1.5805 | 58.34 | 4 | 126.6 | 0.7 | 98.2 | 15.7 |
| 4 2 −8 | 1.5780 | 58.44 | 4 | 132.0 | 0.8 | 99.3 | 16.0 |
| 1 1 −16 | 1.5721 | 58.68 | 4 | 80.8 | 0.3 | 46.3 | 3.5 |
| 1 1 16 | 1.5690 | 58.81 | 4 | 21.9 | 0.0 | 44.4 | 3.2 |
| 3 1 −14 | 1.5683 | 58.83 | 4 | 209.1 | 1.9 | 124.6 | 25.0 |
| 3 3 0 | 1.5637 | 59.02 | 4 | 113.0 | 0.6 | 39.0 | 2.4 |
| 3 3 −1 | 1.5614 | 59.12 | 4 | 50.3 | 0.1 | 41.4 | 2.7 |
| 3 3 1 | 1.5608 | 59.15 | 4 | 62.2 | 0.2 | 50.6 | 4.1 |
| 3 1 14 | 1.5603 | 59.17 | 4 | 125.3 | 0.7 | 90.6 | 13.1 |
| 1 3 −8 | 1.5600 | 59.18 | 4 | 140.3 | 0.8 | 87.9 | 12.3 |
| 1 3 8 | 1.5585 | 59.24 | 4 | 45.7 | 0.1 | 37.6 | 2.3 |
| 0 2 14 | 1.5550 | 59.39 | 4 | 176.5 | 1.3 | 113.3 | 20.4 |
| 3 3 −2 | 1.5537 | 59.44 | 4 | 73.1 | 0.2 | 55.6 | 4.9 |
| 3 3 2 | 1.5525 | 59.49 | 4 | 49.3 | 0.1 | 42.0 | 2.8 |
| 2 2 13 | 1.5418 | 59.95 | 4 | 157.7 | 1.0 | 62.7 | 6.1 |
| 4 2 −9 | 1.5334 | 60.31 | 4 | 34.9 | 0.1 | 43.6 | 2.9 |
| 3 1 −15 | 1.4954 | 62.01 | 4 | 54.9 | 0.1 | 49.5 | 3.6 |
| 4 0 −14 | 1.4939 | 62.08 | 2 | 258.9 | 1.3 | 84.3 | 5.3 |
| 5 1 10 | 1.4883 | 62.34 | 4 | 164.8 | 1.0 | 101.9 | 15.3 |
| 4 2 −10 | 1.4877 | 62.37 | 4 | 162.5 | 1.0 | 116.4 | 20.0 |
| 4 0 14 | 1.4847 | 62.51 | 2 | 250.7 | 1.2 | 69.0 | 3.5 |
| 0 0 18 | 1.4816 | 62.65 | 2 | 251.4 | 1.2 | 70.5 | 3.6 |
| 1 3 −10 | 1.4721 | 63.10 | 4 | 97.3 | 0.4 | 65.7 | 6.2 |
| 5 1 11 | 1.4416 | 64.60 | 4 | 45.6 | 0.1 | 43.9 | 2.7 |
| 6 0 −8 | 1.4405 | 64.65 | 2 | 28.4 | 0.0 | 48.4 | 1.6 |
| 3 1 −16 | 1.4277 | 65.31 | 4 | 18.0 | 0.0 | 36.3 | 1.8 |
| 2 0 −18 | 1.4176 | 65.83 | 2 | 140.5 | 0.3 | 104.2 | 7.4 |
| 3 3 8 | 1.4140 | 66.02 | 4 | 51.2 | 0.1 | 48.1 | 3.1 |
| 1 1 18 | 1.4115 | 66.15 | 4 | 212.1 | 1.5 | 143.1 | 27.7 |
| 4 0 −16 | 1.3710 | 68.37 | 2 | 252.4 | 1.0 | 95.6 | 5.9 |
| 6 2 0 | 1.3707 | 68.39 | 4 | 45.9 | 0.1 | 43.1 | 2.4 |
| 6 2 1 | 1.3685 | 68.51 | 4 | 140.9 | 0.6 | 68.6 | 6.1 |
| 3 1 −17 | 1.3648 | 68.72 | 4 | 34.1 | 0.0 | 37.3 | 1.8 |
| 6 2 −2 | 1.3643 | 68.75 | 4 | 245.8 | 1.9 | 90.8 | 10.6 |
| 6 2 2 | 1.3627 | 68.84 | 4 | 234.9 | 1.7 | 95.3 | 11.7 |
| 2 2 16 | 1.3567 | 69.19 | 4 | 158.4 | 0.8 | 44.2 | 2.5 |
| 6 2 −3 | 1.3558 | 69.24 | 4 | 140.4 | 0.6 | 47.5 | 2.9 |
| 0 4 0 | 1.3462 | 69.81 | 2 | 237.8 | 0.9 | 150.2 | 14.2 |
| 0 4 1 | 1.3445 | 69.91 | 4 | 254.1 | 1.9 | 102.3 | 13.2 |
| 6 2 −4 | 1.3441 | 69.94 | 4 | 193.1 | 1.1 | 47.9 | 2.9 |
| 1 1 19 | 1.3435 | 69.97 | 4 | 47.4 | 0.1 | 89.0 | 9.9 |

### Limits

Texture, absorption, anomalous scattering and diffuse scattering are left out. The neutron pattern is the nuclei's alone, with no magnetic lines. No separate long-range electric term is added to the phonons, so the splitting of longitudinal from transverse optical modes is missing at Γ and rough near it. Fluorescence from Fe would raise the background at this wavelength (copper Kα₁).

## Local structure and the atoms' vibrations of polymorph S5

The phonons here are calculated in the learned interatomic potential that was used for the structure search.

Total scattering and X-ray absorption fine structure see distances between atoms, blurred by vibration. Neighbours tend to move together, so the blur is less than their separate motions would give. For two atoms joined by the unit vector d, the mean square relative displacement is σ² = d·U₁·d + d·U₂·d − 2⟨(d·u₁)(d·u₂)⟩, where U is an atom's own mean square displacement and the last term is summed over all the phonons with their phases.

### Polymorph S5

The phonons are the learned potential's, from a supercell of 2900 atoms and a mesh of 12×12×2 wave vectors. Distances are those of its static structure, with no thermal expansion.

#### Near contacts

Each row is a set of contacts that symmetry makes equal, in the first shell of its two elements. Two elements are listed if their shortest distance is within 1.25 times the larger of their nearest-neighbour distances. A shell ends at the widest gap in their distances that begins within 1.35 times the shortest. σ² is in Å². The last column is the share of the two atoms' separate motion at 300 K that their moving together removes.

| Pair | Length (Å) | In the primitive cell | σ² at 20 K | σ² at 100 K | σ² at 200 K | σ² at 300 K | σ² at 450 K | σ² at 600 K | Correlation |
| --- | --- | --- | --- | --- | --- | --- | --- | --- | --- |
| Fe–O | 1.897 | 4 | 0.0024 | 0.0025 | 0.0028 | 0.0032 | 0.0041 | 0.0050 | 79% |
| Pd–O | 1.996 | 4 | 0.0024 | 0.0024 | 0.0026 | 0.0030 | 0.0038 | 0.0047 | 81% |
| Pd–O | 2.019 | 4 | 0.0027 | 0.0027 | 0.0029 | 0.0035 | 0.0045 | 0.0056 | 80% |
| Pd–O | 2.021 | 4 | 0.0024 | 0.0024 | 0.0027 | 0.0032 | 0.0041 | 0.0052 | 78% |
| Fe–F | 1.874 | 4 | 0.0023 | 0.0023 | 0.0025 | 0.0029 | 0.0037 | 0.0046 | 83% |
| Fe–F | 1.891 | 4 | 0.0024 | 0.0025 | 0.0027 | 0.0031 | 0.0040 | 0.0050 | 82% |
| Fe–F | 1.913 | 4 | 0.0025 | 0.0026 | 0.0029 | 0.0034 | 0.0044 | 0.0055 | 77% |
| Fe–F | 1.924 | 4 | 0.0026 | 0.0027 | 0.0030 | 0.0036 | 0.0047 | 0.0059 | 72% |
| Fe–F | 1.924 | 4 | 0.0026 | 0.0027 | 0.0030 | 0.0036 | 0.0046 | 0.0058 | 73% |
| Fe–F | 1.924 | 4 | 0.0026 | 0.0027 | 0.0030 | 0.0036 | 0.0047 | 0.0059 | 74% |
| Fe–F | 1.930 | 4 | 0.0027 | 0.0028 | 0.0031 | 0.0038 | 0.0049 | 0.0062 | 76% |
| Fe–F | 1.935 | 4 | 0.0027 | 0.0028 | 0.0031 | 0.0038 | 0.0049 | 0.0062 | 73% |
| Fe–F | 1.936 | 4 | 0.0027 | 0.0028 | 0.0032 | 0.0038 | 0.0051 | 0.0064 | 74% |
| Fe–F | 1.950 | 4 | 0.0028 | 0.0029 | 0.0033 | 0.0040 | 0.0054 | 0.0068 | 74% |
| Fe–F | 1.953 | 4 | 0.0027 | 0.0028 | 0.0033 | 0.0040 | 0.0053 | 0.0067 | 75% |
| Fe–F | 1.961 | 4 | 0.0029 | 0.0030 | 0.0035 | 0.0042 | 0.0057 | 0.0072 | 73% |
| Fe–F | 1.983 | 4 | 0.0033 | 0.0033 | 0.0039 | 0.0049 | 0.0066 | 0.0084 | 71% |
| Pd–F | 1.983 | 4 | 0.0023 | 0.0023 | 0.0025 | 0.0030 | 0.0038 | 0.0048 | 85% |

Where a shell is narrow, a measurement sees its thermal σ² and the static variance of its lengths added together. By kind, and split at any gap of over 0.2 Å, these are:

| Pair | Contacts in the primitive cell | Mean length (Å) | Static variance (Å²) | Thermal σ² at 20 K (Å²) | At 300 K | Range of lengths (Å) | Range of σ² at 300 K |
| --- | --- | --- | --- | --- | --- | --- | --- |
| Fe–O | 4 | 1.897 | 0.0000 | 0.0024 | 0.0032 | 1.897 to 1.897 | 0.0032 to 0.0032 |
| Pd–O | 12 | 2.012 | 0.0001 | 0.0025 | 0.0032 | 1.996 to 2.021 | 0.0030 to 0.0035 |
| Fe–F | 52 | 1.931 | 0.0008 | 0.0027 | 0.0038 | 1.874 to 1.983 | 0.0029 to 0.0049 |
| Pd–F | 4 | 1.983 | 0.0000 | 0.0023 | 0.0030 | 1.983 to 1.983 | 0.0030 to 0.0030 |

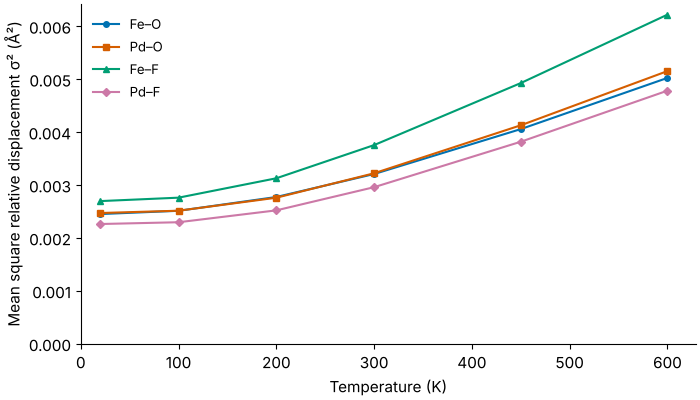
The mean σ² of each kind of near contact in S5. A stiff bond has a small value that rises slowly.

#### Pair distribution

Every pair within 13.5 Å adds a Gaussian of variance σ² at its distance. With ρᵢⱼ(r) the pairs of two elements per Å and per atom, each counted from both of its atoms, ρ the atoms per Å³ and w an element's weight, G(r) = Σ wᵢ·wⱼ·ρᵢⱼ(r)/(⟨w⟩²·r) − 4πr·ρ. Here ρ = 1/13.958. For X-rays w is taken as the atomic number, and for neutrons it is the natural element's scattering length in pymatgen's table. At 300 K, in 1/Å²:

| r (Å) | X-rays | neutrons |
| --- | --- | --- |
| 1.20 | −1.08 | −1.08 |
| 1.30 | −1.17 | −1.17 |
| 1.40 | −1.26 | −1.26 |
| 1.50 | −1.35 | −1.35 |
| 1.60 | −1.44 | −1.44 |
| 1.70 | −1.52 | −1.51 |
| 1.80 | −0.82 | −0.15 |
| 1.90 | 3.41 | 7.11 |
| 2.00 | 3.22 | 4.58 |
| 2.10 | −1.08 | −1.08 |
| 2.20 | −1.97 | −1.97 |
| 2.30 | −2.07 | −2.06 |
| 2.40 | −2.12 | −2.03 |
| 2.50 | −1.76 | −1.48 |
| 2.60 | 2.14 | 0.33 |
| 2.70 | 9.93 | 2.41 |
| 2.80 | 4.81 | 1.17 |
| 2.90 | −1.10 | −0.85 |
| 3.00 | −1.51 | −1.47 |
| 3.10 | −1.33 | −1.46 |
| 3.20 | −1.43 | −1.41 |
| 3.30 | −1.11 | −1.30 |
| 3.40 | −0.47 | −1.08 |
| 3.50 | −0.52 | −1.00 |
| 3.60 | −0.80 | −0.57 |
| 3.70 | 0.54 | 1.36 |
| 3.80 | 1.19 | 2.35 |
| 3.90 | −0.38 | 1.32 |
| 4.00 | −0.95 | 0.51 |
| 4.10 | −1.16 | −0.20 |
| 4.20 | −1.37 | −0.46 |
| 4.30 | −1.21 | −0.06 |
| 4.40 | −0.77 | 0.50 |
| 4.50 | −0.09 | 0.58 |
| 4.60 | 2.24 | 0.41 |
| 4.70 | 4.09 | −0.01 |
| 4.80 | 1.62 | −0.89 |
| 4.90 | −1.24 | −1.39 |
| 5.00 | −1.47 | −0.97 |
| 5.10 | −0.79 | −0.07 |
| 5.20 | 0.09 | 0.85 |
| 5.30 | 2.46 | 2.11 |
| 5.40 | 5.47 | 3.36 |
| 5.50 | 4.37 | 3.00 |
| 5.60 | 1.00 | 1.78 |
| 5.70 | −0.42 | 0.54 |
| 5.80 | −0.86 | −0.58 |
| 5.90 | −1.33 | −1.21 |
| 6.00 | −1.74 | −1.40 |
| 6.10 | −2.24 | −1.48 |
| 6.20 | −2.37 | −1.56 |
| 6.30 | −1.83 | −1.35 |
| 6.40 | −1.58 | −1.02 |
| 6.50 | −1.72 | −0.73 |
| 6.60 | −1.54 | −0.36 |
| 6.70 | −1.03 | −0.02 |
| 6.80 | −0.63 | −0.11 |
| 6.90 | −0.06 | −0.27 |
| 7.00 | 1.31 | −0.04 |
| 7.10 | 3.85 | 0.49 |
| 7.20 | 4.89 | 0.67 |
| 7.30 | 2.50 | 0.21 |
| 7.40 | −0.22 | −0.10 |
| 7.50 | −1.05 | −0.03 |
| 7.60 | −1.52 | −0.37 |
| 7.70 | −1.75 | −0.65 |
| 7.80 | −1.67 | −0.67 |
| 7.90 | −1.44 | −0.57 |
| 8.00 | −0.29 | −0.03 |

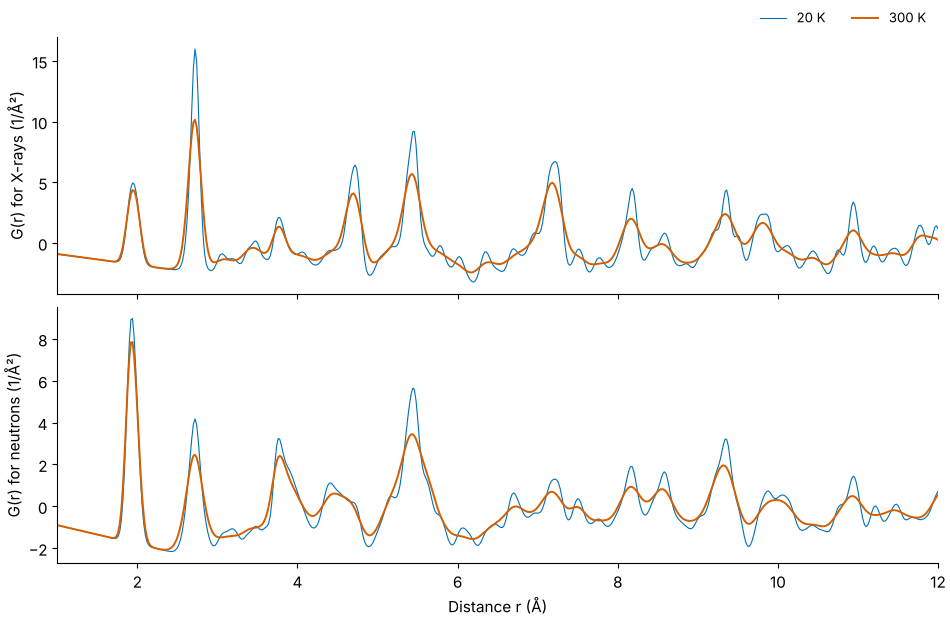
The reduced pair distribution function of S5 at 20 and 300 K, weighted for X-rays and for neutrons. The peaks' widths come from harmonic vibration alone, with no instrument's blur.

#### Kinetic energies and isotopes

An atom's kinetic energy K is half of its share of every mode's energy, and its mean force constant is its mass times its mean square angular frequency. K exceeds the classical 3kT/2 by an amount that, when hot, goes as the force constant over the mass, so among one element's sites the stiffest draws the heavy isotopes most. Modes too soft to count elsewhere are given their classical energy here. For a nominal isotope one unit heavier than the element's mean mass m, whether or not it has one, ln β = (K/kT − 3/2)/(m + 1), to first order in the mass. For the first site below at 300 K that is (56.043/25.852 − 1.5)/(16.00 + 1) = 39.29×10⁻³. Between two phases at equilibrium the difference of their 1000 ln β is the vibrational part of the fractionation, per thousand. In the heaviest elements the nucleus's size matters more.

| Element | Atoms | Nearest neighbour (Å) | K at 20 K (meV) | K at 300 K | K at 600 K | Force constant (N/m) | 1000 ln β at 300 K | At 600 K |
| --- | --- | --- | --- | --- | --- | --- | --- | --- |
| O | 4 | 1.897 | 45.352 | 56.043 | 86.886 | 244 | 39.29 | 10.62 |
| F | 4 | 1.913 | 27.398 | 46.593 | 81.696 | 127 | 15.12 | 4.00 |
| F | 4 | 1.924 | 27.473 | 46.644 | 81.726 | 128 | 15.21 | 4.03 |
| F | 4 | 1.983 | 27.813 | 46.444 | 81.575 | 123 | 14.83 | 3.89 |
| F | 4 | 1.930 | 26.953 | 46.175 | 81.452 | 120 | 14.31 | 3.77 |
| F | 4 | 1.874 | 26.941 | 46.752 | 81.810 | 131 | 15.42 | 4.11 |
| F | 4 | 1.924 | 26.329 | 46.076 | 81.412 | 119 | 14.12 | 3.73 |
| F | 4 | 1.891 | 27.517 | 46.585 | 81.684 | 127 | 15.10 | 3.99 |
| Fe | 4 | 1.874 | 24.250 | 44.965 | 80.800 | 292 | 4.21 | 1.10 |
| Fe | 4 | 1.913 | 25.726 | 45.427 | 81.022 | 312 | 4.52 | 1.18 |
| Fe | 2 | 1.924 | 25.708 | 45.387 | 81.001 | 310 | 4.50 | 1.17 |
| Pd | 4 | 2.019 | 15.599 | 41.482 | 78.948 | 237 | 0.97 | 0.25 |
| Pd | 2 | 1.996 | 16.077 | 41.703 | 79.069 | 258 | 1.05 | 0.27 |
| Pd | 2 | 1.983 | 16.544 | 41.890 | 79.166 | 275 | 1.12 | 0.29 |

### Limits

The motion is harmonic, so the peaks are symmetric. These values have no error bar of their own. The potential has no spins, so magnetic order, its heat capacity and its coupling to the lattice are left out. No separate long-range electric term is added to the phonons, so the splitting of longitudinal from transverse optical modes is missing at Γ and rough near it.

## Molecular dynamics of Fe5Pd4O2F14, polymorph S5

Classical molecular dynamics in a learned interatomic potential, by velocity Verlet with stochastic rescaling of the velocities and of the cell, which sample the constant-temperature, constant-pressure ensemble. It asks whether the structure survives heat, where it melts, and how its atoms move. The nuclei are classical, which overstates the heat capacity and the expansion of light or stiffly bound atoms near room temperature, and understates their motion. The potential has no explicit electrons or spins. The runs last tens of picoseconds in small boxes, so surviving them shows that nothing happens quickly, and says nothing of slow decomposition.

### The box

Relaxed again in the learned potential, the cell has 50 atoms, with a = 5.371, b = 5.463 and c = 27.316 Å, α = 90.8°, β = 90.0° and γ = 119.4°. Its volume is 13.957 Å³ per atom, 3.6% more than in r²SCAN+rVV10. This is the smallest cell with its shortest edges, and all directions below refer to it.

| Atom | Element | x | y | z |
| --- | --- | --- | --- | --- |
| 1 | O | 0.5125 | 0.6702 | 0.2040 |
| 2 | O | 0.4874 | 0.3298 | 0.7960 |
| 3 | O | 0.1577 | 0.6702 | 0.7040 |
| 4 | O | 0.8423 | 0.3298 | 0.2960 |
| 5 | F | 0.3923 | 0.2042 | 0.0229 |
| 6 | F | 0.1881 | 0.7958 | 0.4771 |
| 7 | F | 0.3326 | 0.2518 | 0.5379 |
| 8 | F | 0.2568 | 0.0646 | 0.3218 |
| 9 | F | 0.1137 | 0.2691 | 0.9470 |
| 10 | F | 0.4976 | 0.9669 | 0.1002 |
| 11 | F | 0.0142 | 0.4431 | 0.6122 |
| 12 | F | 0.4875 | 0.5568 | 0.3691 |
| 13 | F | 0.0808 | 0.7482 | 0.9621 |
| 14 | F | 0.8863 | 0.7309 | 0.0530 |
| 15 | F | 0.8078 | 0.0646 | 0.8218 |
| 16 | F | 0.9307 | 0.4432 | 0.1309 |
| 17 | F | 0.5125 | 0.4432 | 0.6309 |
| 18 | F | 0.9858 | 0.5569 | 0.3878 |
| 19 | F | 0.5024 | 0.0331 | 0.8998 |
| 20 | F | 0.8119 | 0.2042 | 0.5229 |
| 21 | F | 0.9192 | 0.2518 | 0.0379 |
| 22 | F | 0.6674 | 0.7482 | 0.4621 |
| 23 | F | 0.8446 | 0.7309 | 0.5530 |
| 24 | F | 0.5711 | 0.5569 | 0.8878 |
| 25 | F | 0.1554 | 0.2691 | 0.4470 |
| 26 | F | 0.6077 | 0.7958 | 0.9771 |
| 27 | F | 0.0693 | 0.5568 | 0.8691 |
| 28 | F | 0.1922 | 0.9354 | 0.1782 |
| 29 | F | 0.5307 | 0.0331 | 0.3998 |
| 30 | F | 0.4693 | 0.9669 | 0.6002 |
| 31 | F | 0.7432 | 0.9354 | 0.6782 |
| 32 | F | 0.4289 | 0.4431 | 0.1122 |
| 33 | Fe | 0.6804 | 0.3137 | 0.8530 |
| 34 | Fe | 0.3196 | 0.6863 | 0.1470 |
| 35 | Fe | 0.6333 | 0.3137 | 0.3530 |
| 36 | Fe | 0.3667 | 0.6863 | 0.6470 |
| 37 | Fe | 0.3282 | 0.6528 | 0.9255 |
| 38 | Fe | 1.0000 | 0.0000 | 0.5000 |
| 39 | Fe | 0.3246 | 0.6528 | 0.4255 |
| 40 | Fe | 0.6718 | 0.3472 | 0.0745 |
| 41 | Fe | 0.0000 | 0.0000 | 0.0000 |
| 42 | Fe | 0.6754 | 0.3472 | 0.5745 |
| 43 | Pd | 0.6921 | 0.4999 | 0.2470 |
| 44 | Pd | 0.3064 | 0.0000 | 0.7500 |
| 45 | Pd | 0.1921 | 0.5001 | 0.2530 |
| 46 | Pd | 0.7967 | 1.0000 | 0.7500 |
| 47 | Pd | 0.6936 | 0.0000 | 0.2500 |
| 48 | Pd | 0.3079 | 0.5001 | 0.7530 |
| 49 | Pd | 0.8079 | 0.4999 | 0.7470 |
| 50 | Pd | 0.2033 | 0.0000 | 0.2500 |

It was repeated 3×3×1 times, which gives 450 atoms and a box 14.0 Å wide at its narrowest. The time step was 2 fs, set by the lightest atom.

### Heating until it flows

Three independent runs began at 100 K and were heated at 20 K/ps at zero pressure, with the cell free to change size and shape. The first run's table has every element. Each row is a mean over 2 ps. An element's order is the projection of its 20 strongest Bragg amplitudes on those of the crystal at rest, Re Σ F(hkl) F₀(hkl)* / Σ |F₀(hkl)|². Vibration lowers it gently, and melting takes it to 0. Its move is the mean squared shift, in Å², of its atoms' mean positions since two rows before. The order counts as lost from where its mean over the atoms stays under 0.25, which sliding layers or turning groups can bring about too. The box flows from where every element's move stays over 1.5 Å².

| T (K) | Enthalpy (meV/atom) | V (Å³/atom) | O order | F order | Fe order | Pd order | Mean order | O move | F move | Fe move | Pd move |
| --- | --- | --- | --- | --- | --- | --- | --- | --- | --- | --- | --- |
| 120 | 0.0 | 14.084 | 0.99 | 0.99 | 0.99 | 0.99 | 0.99 | 0.00 | 0.00 | 0.00 | 0.00 |
| 160 | 10.1 | 14.083 | 0.99 | 0.99 | 0.99 | 0.99 | 0.99 | 0.00 | 0.00 | 0.00 | 0.00 |
| 200 | 22.2 | 14.208 | 0.98 | 0.98 | 0.99 | 0.97 | 0.98 | 0.00 | 0.00 | 0.00 | 0.00 |
| 240 | 32.4 | 14.183 | 0.99 | 0.98 | 0.98 | 0.98 | 0.98 | 0.00 | 0.00 | 0.00 | 0.00 |
| 280 | 40.7 | 14.193 | 0.97 | 0.97 | 0.98 | 0.97 | 0.97 | 0.00 | 0.00 | 0.00 | 0.00 |
| 320 | 52.9 | 14.126 | 0.97 | 0.96 | 0.98 | 0.97 | 0.96 | 0.00 | 0.00 | 0.00 | 0.00 |
| 360 | 62.6 | 14.216 | 0.97 | 0.96 | 0.98 | 0.96 | 0.96 | 0.00 | 0.00 | 0.00 | 0.00 |
| 400 | 72.1 | 14.243 | 0.96 | 0.95 | 0.98 | 0.96 | 0.96 | 0.00 | 0.00 | 0.00 | 0.00 |
| 440 | 83.1 | 14.257 | 0.96 | 0.94 | 0.98 | 0.95 | 0.95 | 0.00 | 0.00 | 0.00 | 0.00 |
| 480 | 94.6 | 14.260 | 0.96 | 0.94 | 0.97 | 0.95 | 0.95 | 0.00 | 0.00 | 0.00 | 0.00 |
| 520 | 107.7 | 14.368 | 0.95 | 0.94 | 0.97 | 0.94 | 0.95 | 0.00 | 0.00 | 0.00 | 0.00 |
| 560 | 118.8 | 14.389 | 0.95 | 0.93 | 0.97 | 0.94 | 0.94 | 0.00 | 0.00 | 0.00 | 0.00 |
| 600 | 126.1 | 14.318 | 0.95 | 0.92 | 0.97 | 0.95 | 0.94 | 0.00 | 0.00 | 0.00 | 0.00 |
| 640 | 135.3 | 14.449 | 0.94 | 0.91 | 0.96 | 0.93 | 0.93 | 0.00 | 0.00 | 0.00 | 0.00 |
| 680 | 148.9 | 14.590 | 0.93 | 0.88 | 0.95 | 0.92 | 0.91 | 0.01 | 0.02 | 0.00 | 0.00 |
| 720 | 155.4 | 14.795 | 0.91 | 0.83 | 0.95 | 0.90 | 0.87 | 0.01 | 0.07 | 0.01 | 0.01 |
| 760 | 178.9 | 14.729 | 0.89 | 0.74 | 0.94 | 0.87 | 0.81 | 0.01 | 0.11 | 0.01 | 0.01 |
| 800 | 180.6 | 14.692 | 0.87 | 0.72 | 0.93 | 0.86 | 0.80 | 0.01 | 0.03 | 0.00 | 0.00 |
| 840 | 202.2 | 14.821 | 0.88 | 0.68 | 0.92 | 0.87 | 0.77 | 0.02 | 0.07 | 0.01 | 0.02 |
| 880 | 199.8 | 14.793 | 0.88 | 0.65 | 0.91 | 0.87 | 0.75 | 0.00 | 0.02 | 0.00 | 0.00 |
| 920 | 222.5 | 14.856 | 0.88 | 0.69 | 0.92 | 0.85 | 0.78 | 0.01 | 0.02 | 0.00 | 0.01 |
| 960 | 229.8 | 14.864 | 0.88 | 0.71 | 0.92 | 0.86 | 0.79 | 0.00 | 0.05 | 0.00 | 0.00 |
| 1000 | 235.9 | 14.846 | 0.86 | 0.61 | 0.91 | 0.85 | 0.73 | 0.00 | 0.03 | 0.00 | 0.00 |
| 1040 | 247.2 | 14.852 | 0.86 | 0.65 | 0.91 | 0.83 | 0.75 | 0.01 | 0.02 | 0.00 | 0.01 |
| 1080 | 255.3 | 14.877 | 0.89 | 0.73 | 0.92 | 0.86 | 0.80 | 0.01 | 0.07 | 0.01 | 0.01 |
| 1120 | 267.2 | 14.941 | 0.85 | 0.67 | 0.91 | 0.84 | 0.76 | 0.01 | 0.02 | 0.00 | 0.00 |
| 1160 | 291.5 | 14.876 | 0.84 | 0.63 | 0.90 | 0.82 | 0.73 | 0.01 | 0.04 | 0.01 | 0.01 |
| 1200 | 295.7 | 14.966 | 0.83 | 0.66 | 0.90 | 0.80 | 0.74 | 0.00 | 0.01 | 0.00 | 0.01 |
| 1240 | 305.2 | 14.940 | 0.84 | 0.66 | 0.89 | 0.81 | 0.74 | 0.00 | 0.01 | 0.00 | 0.01 |
| 1280 | 320.6 | 15.012 | 0.84 | 0.66 | 0.89 | 0.81 | 0.75 | 0.01 | 0.02 | 0.01 | 0.01 |
| 1320 | 338.4 | 15.095 | 0.84 | 0.64 | 0.88 | 0.80 | 0.73 | 0.01 | 0.05 | 0.01 | 0.03 |
| 1360 | 351.4 | 14.951 | 0.84 | 0.66 | 0.88 | 0.79 | 0.74 | 0.01 | 0.07 | 0.01 | 0.03 |
| 1400 | 363.4 | 15.022 | 0.82 | 0.64 | 0.89 | 0.77 | 0.72 | 0.01 | 0.05 | 0.01 | 0.03 |
| 1440 | 374.2 | 14.922 | 0.83 | 0.62 | 0.87 | 0.79 | 0.72 | 0.02 | 0.09 | 0.02 | 0.04 |
| 1480 | 403.9 | 15.147 | 0.81 | 0.62 | 0.87 | 0.76 | 0.71 | 0.02 | 0.03 | 0.02 | 0.03 |
| 1520 | 395.8 | 15.033 | 0.82 | 0.61 | 0.87 | 0.74 | 0.70 | 0.02 | 0.05 | 0.02 | 0.03 |
| 1560 | 439.2 | 15.143 | 0.72 | 0.55 | 0.81 | 0.61 | 0.63 | 0.09 | 0.23 | 0.10 | 0.20 |
| 1600 | 462.6 | 14.863 | 0.57 | 0.45 | 0.76 | 0.40 | 0.51 | 0.36 | 0.73 | 0.13 | 1.89 |
| 1640 | 514.5 | 14.877 | 0.34 | 0.27 | 0.53 | 0.22 | 0.32 | 1.05 | 1.75 | 0.65 | 2.80 |
| 1680 | 572.6 | 15.174 | 0.12 | 0.11 | 0.29 | 0.11 | 0.15 | 2.87 | 4.25 | 2.00 | 4.82 |
| 1720 | 599.6 | 15.454 | 0.03 | 0.02 | 0.08 | 0.10 | 0.05 | 5.07 | 8.01 | 4.37 | 8.51 |
| 1760 | 648.1 | 16.262 | 0.00 | 0.01 | -0.01 | 0.04 | 0.01 | 7.61 | 12.41 | 6.35 | 10.48 |
| 1800 | 664.5 | 16.137 | 0.07 | 0.01 | -0.02 | 0.05 | 0.02 | 11.24 | 16.10 | 9.21 | 14.53 |
| 1840 | 684.8 | 16.397 | 0.03 | 0.01 | -0.02 | 0.05 | 0.01 | 17.15 | 21.43 | 15.02 | 16.53 |
| 1880 | 701.4 | 16.657 | 0.05 | 0.02 | 0.00 | 0.03 | 0.02 | 12.55 | 21.73 | 14.49 | 14.91 |

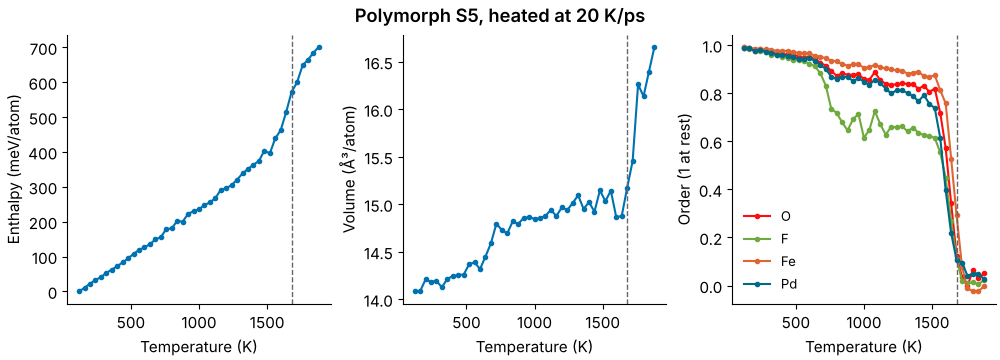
The enthalpy (from the first point), volume and each element's order as polymorph S5 is heated at 20 K/ps in the learned potential. The dashed line, at 1680 K, is where the order's mean over the atoms falls under 0.25 for good.

Heated at 20 K/ps, the crystal lost its order at about 1680 K and flowed from there. A perfect crystal with no surface superheats at this rate, so it would melt below where it flowed.

Another run, with the order's mean over the atoms, and the least move among the elements:

| T (K) | Enthalpy (meV/atom) | V (Å³/atom) | Mean order | Move |
| --- | --- | --- | --- | --- |
| 120 | 0.0 | 13.980 | 0.99 | 0.00 |
| 160 | 11.6 | 14.011 | 0.98 | 0.00 |
| 200 | 20.5 | 14.096 | 0.98 | 0.00 |
| 240 | 31.0 | 14.083 | 0.98 | 0.00 |
| 280 | 43.0 | 14.151 | 0.97 | 0.00 |
| 320 | 53.0 | 14.304 | 0.97 | 0.00 |
| 360 | 63.1 | 14.195 | 0.96 | 0.00 |
| 400 | 72.4 | 14.277 | 0.96 | 0.00 |
| 440 | 86.3 | 14.315 | 0.95 | 0.00 |
| 480 | 95.7 | 14.325 | 0.95 | 0.00 |
| 520 | 107.2 | 14.540 | 0.94 | 0.00 |
| 560 | 116.4 | 14.574 | 0.93 | 0.00 |
| 600 | 132.0 | 14.636 | 0.93 | 0.00 |
| 640 | 138.9 | 14.696 | 0.92 | 0.00 |
| 680 | 146.1 | 14.646 | 0.87 | 0.00 |
| 720 | 159.9 | 14.563 | 0.91 | 0.00 |
| 760 | 172.2 | 14.848 | 0.89 | 0.00 |
| 800 | 183.1 | 14.756 | 0.87 | 0.00 |
| 840 | 194.7 | 14.737 | 0.88 | 0.00 |
| 880 | 205.5 | 14.833 | 0.81 | 0.00 |
| 920 | 225.5 | 14.923 | 0.82 | 0.01 |
| 960 | 231.3 | 14.801 | 0.77 | 0.00 |
| 1000 | 236.0 | 14.806 | 0.81 | 0.00 |
| 1040 | 247.5 | 14.958 | 0.80 | 0.00 |
| 1080 | 261.9 | 14.862 | 0.75 | 0.01 |
| 1120 | 278.1 | 14.995 | 0.77 | 0.00 |
| 1160 | 292.8 | 14.989 | 0.75 | 0.01 |
| 1200 | 293.1 | 14.979 | 0.75 | 0.00 |
| 1240 | 322.7 | 14.970 | 0.73 | 0.00 |
| 1280 | 337.1 | 14.906 | 0.71 | 0.01 |
| 1320 | 346.4 | 15.031 | 0.72 | 0.01 |
| 1360 | 355.6 | 15.004 | 0.74 | 0.01 |
| 1400 | 364.0 | 15.012 | 0.74 | 0.01 |
| 1440 | 385.6 | 14.967 | 0.70 | 0.02 |
| 1480 | 395.6 | 15.045 | 0.67 | 0.03 |
| 1520 | 413.8 | 14.939 | 0.65 | 0.04 |
| 1560 | 464.3 | 14.850 | 0.51 | 0.16 |
| 1600 | 503.6 | 14.926 | 0.36 | 0.27 |
| 1640 | 549.1 | 15.030 | 0.19 | 0.82 |
| 1680 | 579.9 | 14.960 | 0.09 | 2.89 |
| 1720 | 623.8 | 15.371 | 0.04 | 6.82 |
| 1760 | 637.5 | 16.325 | 0.02 | 11.14 |
| 1800 | 660.9 | 16.838 | 0.01 | 13.13 |
| 1840 | 690.6 | 16.602 | 0.01 | 12.13 |

Another run, with the order's mean over the atoms, and the least move among the elements:

| T (K) | Enthalpy (meV/atom) | V (Å³/atom) | Mean order | Move |
| --- | --- | --- | --- | --- |
| 120 | 0.0 | 14.037 | 0.99 | 0.00 |
| 160 | 9.3 | 14.102 | 0.99 | 0.00 |
| 200 | 21.1 | 14.047 | 0.98 | 0.00 |
| 240 | 31.0 | 14.067 | 0.97 | 0.00 |
| 280 | 41.1 | 14.147 | 0.97 | 0.00 |
| 320 | 53.9 | 14.207 | 0.96 | 0.00 |
| 360 | 65.4 | 14.203 | 0.96 | 0.00 |
| 400 | 73.8 | 14.239 | 0.96 | 0.00 |
| 440 | 84.8 | 14.404 | 0.95 | 0.00 |
| 480 | 93.6 | 14.384 | 0.95 | 0.00 |
| 520 | 108.7 | 14.379 | 0.94 | 0.00 |
| 560 | 116.6 | 14.314 | 0.93 | 0.00 |
| 600 | 128.1 | 14.453 | 0.92 | 0.00 |
| 640 | 137.1 | 14.375 | 0.91 | 0.00 |
| 680 | 147.2 | 14.522 | 0.91 | 0.00 |
| 720 | 162.5 | 14.599 | 0.90 | 0.00 |
| 760 | 173.8 | 14.676 | 0.84 | 0.01 |
| 800 | 184.0 | 14.738 | 0.81 | 0.01 |
| 840 | 191.6 | 14.826 | 0.81 | 0.01 |
| 880 | 208.7 | 14.797 | 0.74 | 0.00 |
| 920 | 220.1 | 14.824 | 0.76 | 0.00 |
| 960 | 231.2 | 14.924 | 0.78 | 0.00 |
| 1000 | 234.4 | 14.916 | 0.80 | 0.01 |
| 1040 | 252.7 | 14.865 | 0.78 | 0.00 |
| 1080 | 251.3 | 14.849 | 0.78 | 0.00 |
| 1120 | 274.3 | 15.005 | 0.79 | 0.00 |
| 1160 | 282.8 | 15.059 | 0.77 | 0.01 |
| 1200 | 301.1 | 14.910 | 0.71 | 0.01 |
| 1240 | 306.2 | 14.904 | 0.72 | 0.01 |
| 1280 | 321.2 | 15.018 | 0.75 | 0.01 |
| 1320 | 338.7 | 15.047 | 0.73 | 0.01 |
| 1360 | 345.1 | 15.027 | 0.78 | 0.01 |
| 1400 | 363.2 | 15.028 | 0.73 | 0.01 |
| 1440 | 367.3 | 15.083 | 0.68 | 0.04 |
| 1480 | 392.3 | 14.959 | 0.68 | 0.01 |
| 1520 | 415.1 | 15.083 | 0.65 | 0.02 |
| 1560 | 437.3 | 15.137 | 0.64 | 0.05 |
| 1600 | 475.5 | 15.195 | 0.56 | 0.10 |
| 1640 | 526.5 | 14.936 | 0.27 | 0.54 |
| 1680 | 556.2 | 14.849 | 0.13 | 1.28 |
| 1720 | 609.6 | 15.384 | 0.03 | 6.51 |
| 1760 | 633.6 | 15.941 | 0.04 | 10.56 |
| 1800 | 678.3 | 16.415 | 0.02 | 10.96 |
| 1840 | 669.4 | 16.675 | 0.02 | 11.54 |
| 1880 | 686.0 | 16.592 | 0.01 | 11.80 |

Read in the same way, the runs give:

| Run | Order lost (K) | Flows (K) |
| --- | --- | --- |
| 1 | 1680 | 1680 |
| 2 | 1640 | 1680 |
| 3 | 1680 | 1720 |

Over 3 independent heating runs the order was lost at 1667 ± 20 K. That error is the runs' scatter, and leaves out the potential's own. It is the standard error of the mean, or half the step between rows if that is larger.

### The crystal beside its own melt

A second copy of the box was melted, and cooled to 1200 K. That melt and the crystal were each followed there for 8 ps at zero pressure. The enthalpy is from the crystal at rest. Errors are from five blocks, and are doubled, since blocks so short are correlated.

|  | Enthalpy (meV/atom) | V (Å³/atom) |
| --- | --- | --- |
| Crystal | 332.2 ± 5.3 | 14.930 ± 0.070 |
| Melt | 452.6 ± 8.5 | 15.068 ± 0.155 |

So the heat of melting at that temperature is 452.6 − 332.2 = 120 ± 10 meV per atom, and the volume changes by 15.068/14.930 − 1 = 1%. A melt that is thick at that temperature may not have had time to settle, which those errors leave out.

A surface takes away the barrier to melting, so such a melt was stacked on a slab of the crystal 56.7 Å thick, cut across the c axis where that leaves the least dipole. That gave 1350 atoms, 86.1 Å long, with two interfaces of 238 Å². Copies settled for 4 ps at each temperature and then ran for 40 ps at zero pressure. Melting takes up heat and freezing gives it out, so the enthalpy shows which side grows. The table has it in meV per atom, from the mean of each run's first three values.

| Time (ps) | 960 K | 1080 K | 1200 K | 1320 K | 1440 K | 1570 K |
| --- | --- | --- | --- | --- | --- | --- |
| 1 | 2.8 | 5.7 | 1.1 | -0.4 | -6.1 | -13.2 |
| 3 | -1.0 | -0.6 | 2.7 | -1.6 | 2.2 | 2.8 |
| 5 | -1.8 | -5.0 | -3.8 | 2.1 | 3.9 | 10.4 |
| 7 | -5.9 | 0.5 | -0.1 | 3.9 | 4.0 | 25.2 |
| 9 | -5.1 | -5.6 | -5.5 | 1.3 | 15.5 | 29.0 |
| 11 | -2.8 | -12.7 | -7.2 | -2.0 | 17.2 | 33.6 |
| 13 | -6.0 | -12.7 | -7.0 | -0.1 | 20.0 | 34.8 |
| 15 | -7.1 | -12.4 | -8.3 | 1.4 | 22.4 | 49.6 |
| 17 | -7.8 | -12.4 | -1.8 | 2.1 | 32.9 | 44.6 |
| 19 | -10.4 | -10.9 | -6.4 | -4.9 | 30.7 | 49.8 |
| 21 | -12.0 | -17.2 | -6.5 | -6.8 | 35.0 | 47.7 |
| 23 | -14.0 | -13.3 | -6.8 | 1.1 | 36.5 | 57.0 |
| 25 | -13.6 | -21.5 | -5.6 | -3.8 | 40.0 | 53.3 |
| 27 | -19.1 | -20.8 | -7.3 | 6.0 | 48.0 | 49.4 |
| 29 | -19.8 | -23.8 | -3.6 | 2.3 | 46.5 | 47.1 |
| 31 | -10.9 | -20.5 | -1.6 | 7.2 | 39.2 | 48.7 |
| 33 | -15.1 | -18.4 | -6.9 | -2.3 | 43.2 | 49.0 |
| 35 | -19.9 | -19.6 | -4.2 | 3.9 | 49.1 | 56.3 |
| 37 | -14.1 | -18.4 | -5.2 | 9.9 | 40.8 | 60.4 |
| 39 | -18.4 | -16.0 | -4.0 | 10.8 | 41.0 | 50.2 |

The mean of the last three values, over the heat of melting of 120 meV per atom, is the run's rise, which is about the share of the box that melted between those times. It misses what melted sooner, so it can be small in a hot run whose slab has gone. Its error is from the scatter between successive values, taken 1.6 times since they are correlated. The table also gives the share of each element's atoms in the slab that ended within 1.5 Å of where they began, and the share of the melt's atoms within 0.7 Å of the crystal's lattice, carried on beyond its faces, at the start and at the end. A run melts if its rise is over 6% and over twice its error. If instead no element kept 30% of its places, its slab counts as gone, by melting while it settled, provided that a colder run melted. Otherwise it has only left its places, as sliding would do too. It grows if half the melt ends on the lattice, or if the enthalpy fell by 6% and the share on the lattice rose by 10 points, since a cold melt also gives out heat by relaxing.

| T (K) | Rise (%) | O kept (%) | F kept (%) | Fe kept (%) | Pd kept (%) | Melt on the lattice (%) | Verdict |
| --- | --- | --- | --- | --- | --- | --- | --- |
| 960 | -15 ± 3 | 100 | 92 | 94 | 97 | 4 to 3 | steady |
| 1080 | -15 ± 3 | 97 | 93 | 96 | 94 | 5 to 10 | steady |
| 1200 | -4 ± 3 | 92 | 79 | 77 | 83 | 3 to 2 | steady |
| 1320 | 7 ± 4 | 72 | 65 | 74 | 60 | 5 to 3 | steady |
| 1440 | 36 ± 4 | 6 | 1 | 5 | 2 | 4 to 2 | melts |
| 1570 | 46 ± 5 | 3 | 0 | 1 | 0 | 3 to 3 | melts |

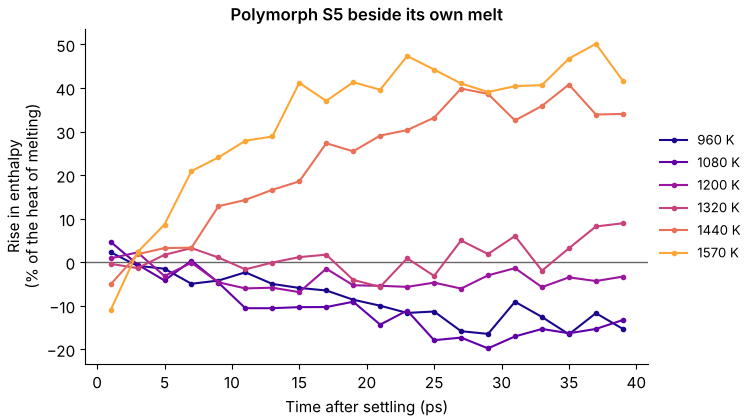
The enthalpy of a box of polymorph S5 and its melt against time, at 6 temperatures, from each run's start and as a share of the heat of melting. A rising line is melting, and a falling one is growth or a relaxing melt. A level line is a slab that neither melts nor grows, or one that has already gone.

Beside its own melt it melted from 1440 K, and at 1320 K did not clearly melt in 40 ps. It was never seen to grow, so the melting point may be well below 1440 K, and below runs in which the slab stood. A complex crystal grows far more slowly than it melts, and a slab this thin can melt a little below the bulk. This is melting to a liquid of the same composition, and a real sample may first split into other compounds, which takes longer than any of these runs.

### Runs at fixed temperatures

Independent runs began from the crystal at rest. Each settled for 10 ps and was measured for 20 ps at zero pressure, and then ran for 20 ps in its mean cell with a weak thermostat, so that the vibrations are undisturbed. The temperatures were chosen from the runs above. The enthalpy is measured from the crystal at rest, and errors are from five blocks.

| T set (K) | T found (K) | Enthalpy (meV/atom) | V (Å³/atom) | a (Å) | b (Å) | c (Å) | α (°) | β (°) | γ (°) |
| --- | --- | --- | --- | --- | --- | --- | --- | --- | --- |
| 300 | 297 | 77.9 ± 0.2 | 14.163 ± 0.004 | 5.387 ± 0.005 | 5.495 ± 0.002 | 27.503 ± 0.025 | 90.91 ± 0.13 | 89.90 ± 0.07 | 119.53 ± 0.08 |
| 525 | 524 | 139.2 ± 0.9 | 14.443 ± 0.041 | 5.407 ± 0.005 | 5.508 ± 0.003 | 27.814 ± 0.073 | 91.05 ± 0.07 | 89.94 ± 0.13 | 119.31 ± 0.10 |
| 750 | 742 | 200.0 ± 1.5 | 14.735 ± 0.009 | 5.404 ± 0.006 | 5.538 ± 0.002 | 28.204 ± 0.043 | 91.74 ± 0.13 | 90.21 ± 0.20 | 119.13 ± 0.05 |
| 1000 | 1002 | 273.4 ± 2.3 | 14.942 ± 0.015 | 5.426 ± 0.008 | 5.567 ± 0.005 | 28.331 ± 0.022 | 92.23 ± 0.12 | 89.80 ± 0.14 | 119.08 ± 0.17 |
| 1225 | 1227 | 341.7 ± 3.2 | 14.982 ± 0.025 | 5.419 ± 0.005 | 5.576 ± 0.013 | 28.417 ± 0.086 | 91.76 ± 0.28 | 90.28 ± 0.11 | 119.17 ± 0.10 |

A run that is still changing shows a drift. These are successive tenths of each measured stretch, as the enthalpy in meV per atom and V in Å³ per atom.

| Tenth | 300 K | 525 K | 750 K | 1000 K | 1225 K |
| --- | --- | --- | --- | --- | --- |
| 1 | 76.8, 14.185 | 137.6, 14.501 | 194.7, 14.673 | 271.2, 14.974 | 345.4, 15.009 |
| 2 | 77.8, 14.146 | 140.9, 14.460 | 194.6, 14.786 | 266.2, 14.833 | 343.9, 15.039 |
| 3 | 78.1, 14.193 | 140.3, 14.502 | 198.4, 14.799 | 267.6, 14.990 | 341.2, 14.982 |
| 4 | 78.7, 14.138 | 142.4, 14.473 | 203.9, 14.698 | 270.8, 14.994 | 330.8, 15.008 |
| 5 | 79.3, 14.178 | 142.3, 14.527 | 200.8, 14.770 | 278.4, 14.935 | 342.7, 15.056 |
| 6 | 75.8, 14.174 | 136.4, 14.576 | 199.0, 14.750 | 281.0, 14.921 | 353.2, 15.033 |
| 7 | 77.3, 14.158 | 134.5, 14.396 | 203.4, 14.767 | 274.9, 14.940 | 350.8, 14.984 |
| 8 | 78.8, 14.151 | 137.7, 14.320 | 204.4, 14.680 | 280.8, 14.955 | 344.9, 14.861 |
| 9 | 77.3, 14.117 | 139.3, 14.326 | 202.9, 14.715 | 278.5, 14.959 | 330.4, 14.949 |
| 10 | 78.7, 14.188 | 140.7, 14.354 | 197.8, 14.711 | 264.3, 14.920 | 334.0, 14.898 |

Straight lines were put through the runs at 300, 525, 750, 1000 and 1225 K. They take the two coldest runs, and further ones for as long as the framework stands, no element diffuses and the relaxed frame stays within 3 meV per atom of the coldest's (below). A line's slope is Σ (T − T̄) y / Σ (T − T̄)², where T is the temperature found and Σ (T − T̄)² = 547029 K². With y = ln V, the volume's expansion is 34.143/547029 = 62 ± 9 × 10⁻⁶/K. The same for a, b and c gives 7 ± 2, 17 ± 2 and 36 ± 6 × 10⁻⁶/K. With y the enthalpy in meV, the heat capacity is 154896/547029 = 0.2832 meV/K per atom, or 3.29 ± 0.04 k. The errors are from the blocks' errors, or from the points' scatter about the line where that is larger. These are means over that range with classical nuclei, and a classical harmonic crystal has exactly 3 k.

### Whether it survives

The last frame of each run was relaxed at 0 K, cell and all. A crystal that only vibrated returns to its starting energy, one that gathered defects ends above it, and an end below it is a lower structure or distortion that this box can hold. The framework counts as standing if the order's mean over the atoms is over 0.2 and some element's is over 0.3.

| T (K) | O order | F order | Fe order | Pd order | Mean order | Relaxed energy (meV/atom) | Relaxed V (Å³/atom) | Atoms off their sites |
| --- | --- | --- | --- | --- | --- | --- | --- | --- |
| 300 | 0.98 | 0.96 | 0.98 | 0.97 | 0.97 | 0.0 | 13.947 | 0 |
| 525 | 0.95 | 0.93 | 0.97 | 0.94 | 0.94 | 0.0 | 13.951 | 0 |
| 750 | 0.90 | 0.72 | 0.93 | 0.87 | 0.80 | 1.3 | 14.119 | 90 F |
| 1000 | 0.88 | 0.72 | 0.92 | 0.86 | 0.80 | 1.3 | 14.119 | 90 F |
| 1225 | 0.85 | 0.66 | 0.90 | 0.82 | 0.75 | 0.4 | 14.015 | 108 F |

The framework stood for 50 ps at 300, 525, 750, 1000 and 1225 K. Relaxed at 0 K, the last frame from 300 and 525 K returned to the starting structure. That from 1000 K ended 1.3 meV per atom above the starting structure, with 90 atoms more than 0.7 Å from any starting site of their element, and 750 K gave a higher state too. That from 1225 K ended level with the starting structure, with 108 atoms more than 0.7 Å from any starting site of their element. No element's own diffusion was resolved while the framework stood.

### Thermal motion

The atoms' paths were followed over the last 40 ps of each run.

The mean squared displacement of O, in Å²:

| Time (ps) | 300 K | 525 K | 750 K | 1000 K | 1225 K |
| --- | --- | --- | --- | --- | --- |
| 0.05 | 0.021 | 0.040 | 0.060 | 0.085 | 0.112 |
| 0.10 | 0.038 | 0.068 | 0.097 | 0.132 | 0.170 |
| 0.15 | 0.041 | 0.078 | 0.113 | 0.160 | 0.213 |
| 0.25 | 0.056 | 0.103 | 0.147 | 0.204 | 0.274 |
| 0.45 | 0.047 | 0.096 | 0.140 | 0.194 | 0.257 |
| 0.75 | 0.046 | 0.087 | 0.132 | 0.168 | 0.221 |
| 1.35 | 0.040 | 0.079 | 0.121 | 0.156 | 0.213 |
| 2.30 | 0.044 | 0.082 | 0.141 | 0.185 | 0.240 |
| 4.00 | 0.045 | 0.088 | 0.131 | 0.172 | 0.234 |
| 6.00 | 0.039 | 0.089 | 0.128 | 0.171 | 0.236 |
| 8.00 | 0.043 | 0.087 | 0.131 | 0.168 | 0.247 |
| 10.00 | 0.045 | 0.082 | 0.126 | 0.179 | 0.246 |
| 12.00 | 0.042 | 0.086 | 0.123 | 0.167 | 0.247 |
| 14.00 | 0.045 | 0.084 | 0.134 | 0.174 | 0.253 |
| 16.00 | 0.046 | 0.083 | 0.135 | 0.158 | 0.249 |

The mean squared displacement of F, in Å²:

| Time (ps) | 300 K | 525 K | 750 K | 1000 K | 1225 K |
| --- | --- | --- | --- | --- | --- |
| 0.05 | 0.054 | 0.095 | 0.138 | 0.186 | 0.233 |
| 0.10 | 0.099 | 0.177 | 0.267 | 0.361 | 0.456 |
| 0.15 | 0.103 | 0.190 | 0.301 | 0.412 | 0.532 |
| 0.25 | 0.099 | 0.189 | 0.328 | 0.450 | 0.586 |
| 0.45 | 0.084 | 0.165 | 0.301 | 0.426 | 0.538 |
| 0.75 | 0.090 | 0.175 | 0.309 | 0.425 | 0.531 |
| 1.35 | 0.083 | 0.163 | 0.327 | 0.397 | 0.520 |
| 2.30 | 0.085 | 0.170 | 0.350 | 0.421 | 0.543 |
| 4.00 | 0.086 | 0.170 | 0.354 | 0.412 | 0.533 |
| 6.00 | 0.081 | 0.175 | 0.352 | 0.423 | 0.530 |
| 8.00 | 0.084 | 0.172 | 0.355 | 0.419 | 0.540 |
| 10.00 | 0.084 | 0.172 | 0.356 | 0.413 | 0.533 |
| 12.00 | 0.087 | 0.171 | 0.330 | 0.438 | 0.532 |
| 14.00 | 0.085 | 0.170 | 0.347 | 0.438 | 0.529 |
| 16.00 | 0.084 | 0.167 | 0.368 | 0.406 | 0.550 |

The mean squared displacement of Fe, in Å²:

| Time (ps) | 300 K | 525 K | 750 K | 1000 K | 1225 K |
| --- | --- | --- | --- | --- | --- |
| 0.05 | 0.020 | 0.034 | 0.048 | 0.067 | 0.084 |
| 0.10 | 0.034 | 0.058 | 0.083 | 0.116 | 0.152 |
| 0.15 | 0.043 | 0.073 | 0.104 | 0.146 | 0.191 |
| 0.25 | 0.047 | 0.082 | 0.119 | 0.170 | 0.222 |
| 0.45 | 0.035 | 0.067 | 0.096 | 0.152 | 0.194 |
| 0.75 | 0.040 | 0.074 | 0.098 | 0.153 | 0.193 |
| 1.35 | 0.034 | 0.060 | 0.090 | 0.125 | 0.176 |
| 2.30 | 0.035 | 0.066 | 0.100 | 0.145 | 0.192 |
| 4.00 | 0.037 | 0.066 | 0.095 | 0.134 | 0.186 |
| 6.00 | 0.033 | 0.070 | 0.096 | 0.148 | 0.191 |
| 8.00 | 0.035 | 0.066 | 0.097 | 0.142 | 0.187 |
| 10.00 | 0.035 | 0.068 | 0.092 | 0.137 | 0.183 |
| 12.00 | 0.037 | 0.066 | 0.094 | 0.150 | 0.197 |
| 14.00 | 0.036 | 0.065 | 0.098 | 0.150 | 0.186 |
| 16.00 | 0.035 | 0.064 | 0.094 | 0.137 | 0.192 |

The mean squared displacement of Pd, in Å²:

| Time (ps) | 300 K | 525 K | 750 K | 1000 K | 1225 K |
| --- | --- | --- | --- | --- | --- |
| 0.05 | 0.014 | 0.025 | 0.035 | 0.048 | 0.060 |
| 0.10 | 0.034 | 0.063 | 0.091 | 0.126 | 0.160 |
| 0.15 | 0.044 | 0.083 | 0.121 | 0.173 | 0.227 |
| 0.25 | 0.045 | 0.086 | 0.129 | 0.192 | 0.274 |
| 0.45 | 0.045 | 0.088 | 0.131 | 0.188 | 0.270 |
| 0.75 | 0.043 | 0.080 | 0.123 | 0.158 | 0.230 |
| 1.35 | 0.033 | 0.068 | 0.108 | 0.143 | 0.230 |
| 2.30 | 0.037 | 0.073 | 0.127 | 0.174 | 0.258 |
| 4.00 | 0.039 | 0.079 | 0.118 | 0.161 | 0.246 |
| 6.00 | 0.034 | 0.079 | 0.117 | 0.162 | 0.246 |
| 8.00 | 0.039 | 0.075 | 0.118 | 0.163 | 0.262 |
| 10.00 | 0.040 | 0.072 | 0.117 | 0.172 | 0.248 |
| 12.00 | 0.040 | 0.072 | 0.112 | 0.173 | 0.264 |
| 14.00 | 0.042 | 0.075 | 0.118 | 0.167 | 0.264 |
| 16.00 | 0.039 | 0.074 | 0.123 | 0.159 | 0.260 |

U is the variance of an atom's position along one direction, for the atoms that kept to one site, with their mean position over each picosecond within 1 Å of it, and B = 8π²U is the thermal factor that diffraction would measure. Their errors are from the scatter among copies of one site, and from how far the run was off its temperature, and are doubled, since the copies don't move independently. The counts and the furthest move compare an atom's mean position in the last picosecond with that in the first, so they leave out vibration and fast turning. D is a sixth of the slope of the mean squared displacement, between a tenth and four tenths of the run. It is resolved if it's over three times its error, from resampling the atoms, and ten atoms went beyond 2 Å, or if it's over twice its error and five went beyond 6 Å. The element then diffuses if two went beyond 6 Å, and otherwise D is an upper limit. Short of that, it changes place if any atom went beyond 2 Å, and strays if over a quarter of its atoms didn't keep to one site. Otherwise it vibrates, off its site if half its atoms ended over 0.5 Å from any.

| T (K) | Element | Atoms | Kept one site | Median from a site (Å) | U (Å²) | B (Å²) | Over 2 Å | Over 6 Å | Furthest (Å) | D (cm²/s) | Verdict |
| --- | --- | --- | --- | --- | --- | --- | --- | --- | --- | --- | --- |
| 300 | O | 36 | 36 | 0.04 | 0.0073 ± 0.0002 | 0.57 ± 0.01 | 0 | 0 | 0.1 | not resolved | vibrates |
| 300 | F | 252 | 252 | 0.06 | 0.0142 ± 0.0003 | 1.12 ± 0.02 | 0 | 0 | 0.1 | not resolved | vibrates |
| 300 | Fe | 90 | 90 | 0.02 | 0.0061 ± 0.0001 | 0.48 ± 0.01 | 0 | 0 | 0.1 | not resolved | vibrates |
| 300 | Pd | 72 | 72 | 0.04 | 0.0063 ± 0.0001 | 0.50 ± 0.01 | 0 | 0 | 0.1 | not resolved | vibrates |
| 525 | O | 36 | 36 | 0.07 | 0.0139 ± 0.0002 | 1.10 ± 0.02 | 0 | 0 | 0.1 | not resolved | vibrates |
| 525 | F | 252 | 252 | 0.13 | 0.0286 ± 0.0003 | 2.26 ± 0.02 | 0 | 0 | 0.2 | not resolved | vibrates |
| 525 | Fe | 90 | 90 | 0.04 | 0.0111 ± 0.0001 | 0.88 ± 0.01 | 0 | 0 | 0.1 | not resolved | vibrates |
| 525 | Pd | 72 | 72 | 0.06 | 0.0123 ± 0.0002 | 0.97 ± 0.01 | 0 | 0 | 0.1 | not resolved | vibrates |
| 750 | O | 36 | 36 | 0.20 | 0.0215 ± 0.0006 | 1.70 ± 0.05 | 0 | 0 | 0.2 | not resolved | vibrates |
| 750 | F | 252 | 247 | 0.45 | 0.0580 ± 0.0012 | 4.58 ± 0.10 | 0 | 0 | 0.6 | not resolved | vibrates |
| 750 | Fe | 90 | 90 | 0.09 | 0.0163 ± 0.0004 | 1.28 ± 0.03 | 0 | 0 | 0.2 | not resolved | vibrates |
| 750 | Pd | 72 | 72 | 0.19 | 0.0196 ± 0.0005 | 1.55 ± 0.04 | 0 | 0 | 0.1 | not resolved | vibrates |
| 1000 | O | 36 | 36 | 0.23 | 0.0289 ± 0.0007 | 2.28 ± 0.05 | 0 | 0 | 0.2 | not resolved | vibrates |
| 1000 | F | 252 | 249 | 0.47 | 0.0695 ± 0.0004 | 5.49 ± 0.03 | 0 | 0 | 0.6 | not resolved | vibrates |
| 1000 | Fe | 90 | 90 | 0.09 | 0.0238 ± 0.0002 | 1.88 ± 0.02 | 0 | 0 | 0.2 | not resolved | vibrates |
| 1000 | Pd | 72 | 72 | 0.22 | 0.0271 ± 0.0005 | 2.14 ± 0.04 | 0 | 0 | 0.4 | not resolved | vibrates |
| 1225 | O | 36 | 36 | 0.20 | 0.0390 ± 0.0007 | 3.08 ± 0.06 | 0 | 0 | 0.3 | not resolved | vibrates |
| 1225 | F | 252 | 239 | 0.42 | 0.0880 ± 0.0007 | 6.95 ± 0.06 | 0 | 0 | 0.7 | not resolved | vibrates |
| 1225 | Fe | 90 | 90 | 0.11 | 0.0316 ± 0.0004 | 2.49 ± 0.03 | 0 | 0 | 0.3 | not resolved | vibrates |
| 1225 | Pd | 72 | 68 | 0.20 | 0.0395 ± 0.0014 | 3.12 ± 0.11 | 0 | 0 | 0.4 | not resolved | vibrates |

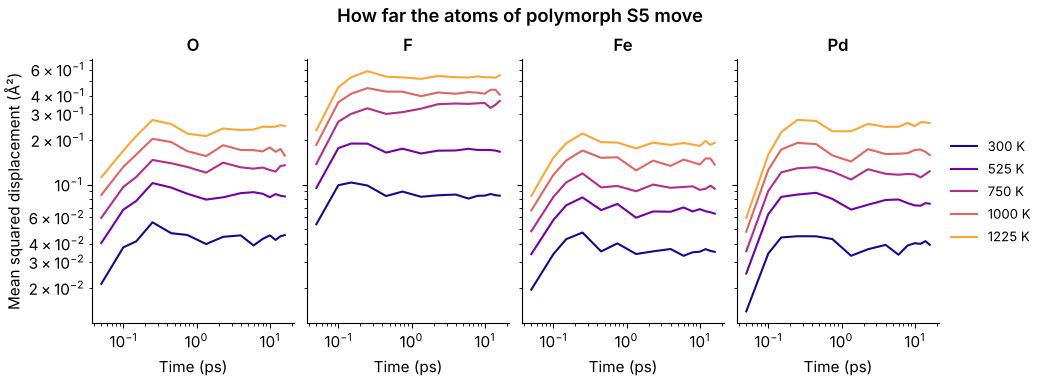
Each element's mean squared displacement against time in polymorph S5, with no defects put in. A level line is bounded motion, such as vibration or a group's turning, and one that keeps rising is hopping, diffusion or the sliding of layers or chains.

### Radial distributions

g(r) is the density of one element's atoms at a distance r from another's, over their mean density. It was gathered in the mean cell in steps of 0.05 Å, and is printed in steps of 0.1 Å from the first that isn't empty.

At 300 K:

| r (Å) | O–O | O–F | O–Fe | O–Pd | F–F | F–Fe | F–Pd | Fe–Fe | Fe–Pd | Pd–Pd |
| --- | --- | --- | --- | --- | --- | --- | --- | --- | --- | --- |
| 1.75 | 0 | 0 | 0.20 | 0 | 0 | 0.20 | 0 | 0 | 0 | 0 |
| 1.85 | 0 | 0 | 7.47 | 0.33 | 0 | 8.34 | 0.06 | 0 | 0 | 0 |
| 1.95 | 0 | 0 | 7.35 | 20.29 | 0 | 15.28 | 1.44 | 0 | 0 | 0 |
| 2.05 | 0 | 0 | 0.52 | 28.32 | 0 | 3.86 | 0.97 | 0 | 0 | 0 |
| 2.15 | 0 | 0 | 0.01 | 2.96 | 0 | 0.25 | 0.07 | 0 | 0 | 0 |
| 2.25 | 0 | 0 | 0 | 0.06 | 0 | 0.01 | 0 | 0 | 0 | 0 |
| 2.35 | 0 | 0 | 0 | 0 | 0.04 | 0 | 0 | 0 | 0 | 0 |
| 2.45 | 0 | 0.02 | 0 | 0 | 0.48 | 0 | 0 | 0 | 0 | 0.08 |
| 2.55 | 0 | 0.33 | 0 | 0 | 2.25 | 0 | 0 | 0 | 0 | 2.88 |
| 2.65 | 0 | 1.08 | 0 | 0 | 4.61 | 0 | 0 | 0 | 0 | 18.22 |
| 2.75 | 0 | 1.68 | 0 | 0 | 5.11 | 0 | 0 | 0 | 0.01 | 25.27 |
| 2.85 | 0 | 1.37 | 0 | 0 | 3.25 | 0 | 0.02 | 0 | 0.11 | 9.23 |
| 2.95 | 0 | 0.66 | 0 | 0.01 | 1.54 | 0 | 0.16 | 0 | 0.59 | 1.05 |
| 3.05 | 0 | 0.34 | 0 | 0.45 | 0.94 | 0 | 0.48 | 0 | 1.11 | 0.03 |
| 3.15 | 0 | 0.65 | 0 | 2.01 | 0.81 | 0 | 0.99 | 0 | 0.98 | 0.01 |
| 3.25 | 0 | 1.41 | 0 | 3.43 | 0.64 | 0.01 | 1.02 | 0 | 0.63 | 0 |
| 3.35 | 0 | 1.90 | 0 | 3.66 | 0.47 | 0.06 | 0.83 | 0.01 | 1.40 | 0 |
| 3.45 | 0 | 1.46 | 0 | 4.65 | 0.34 | 0.14 | 0.96 | 0.22 | 1.69 | 0 |
| 3.55 | 0 | 0.98 | 0 | 3.13 | 0.31 | 0.31 | 0.99 | 1.22 | 1.01 | 0 |
| 3.65 | 0 | 0.74 | 0 | 0.98 | 0.38 | 0.72 | 0.87 | 4.11 | 0.29 | 0 |
| 3.75 | 0.01 | 0.56 | 0 | 0.14 | 0.79 | 1.33 | 0.70 | 8.47 | 0.64 | 0 |
| 3.85 | 0.95 | 0.35 | 0 | 0.01 | 1.61 | 2.10 | 0.52 | 4.72 | 1.01 | 0 |
| 3.95 | 8.85 | 0.16 | 0.04 | 0.06 | 1.49 | 2.57 | 0.50 | 0.54 | 0.50 | 0 |
| 4.05 | 12.69 | 0.16 | 0.23 | 0.62 | 0.91 | 2.46 | 0.60 | 0.01 | 0.59 | 0 |
| 4.15 | 3.38 | 0.38 | 0.89 | 2.32 | 0.81 | 1.98 | 0.69 | 0 | 0.52 | 0 |
| 4.25 | 0.22 | 0.65 | 1.16 | 4.69 | 0.87 | 1.76 | 0.65 | 0 | 0.25 | 0 |
| 4.35 | 0 | 0.95 | 0.76 | 6.80 | 1.01 | 1.90 | 0.56 | 0 | 0.16 | 0.01 |
| 4.45 | 0 | 1.10 | 0.54 | 5.47 | 1.02 | 2.00 | 0.50 | 0 | 0.51 | 0.20 |
| 4.55 | 0 | 1.11 | 1.00 | 2.09 | 1.00 | 1.71 | 0.56 | 0 | 1.08 | 1.94 |
| 4.65 | 0 | 1.05 | 1.44 | 0.30 | 0.98 | 1.14 | 0.59 | 0 | 1.39 | 5.84 |
| 4.75 | 0 | 0.86 | 1.53 | 0.01 | 1.00 | 0.64 | 0.82 | 0.02 | 1.21 | 6.71 |
| 4.85 | 0 | 0.48 | 1.22 | 0 | 1.01 | 0.40 | 0.97 | 0.22 | 0.74 | 3.45 |
| 4.95 | 0 | 0.20 | 1.24 | 0 | 1.00 | 0.36 | 0.93 | 0.77 | 0.56 | 0.72 |
| 5.05 | 0.07 | 0.20 | 1.47 | 0 | 1.05 | 0.43 | 0.93 | 1.74 | 0.57 | 0.07 |
| 5.15 | 0.65 | 0.42 | 2.03 | 0 | 1.19 | 0.61 | 0.99 | 2.56 | 0.78 | 0.07 |
| 5.25 | 2.68 | 0.74 | 2.20 | 0 | 1.44 | 0.83 | 1.06 | 2.66 | 1.07 | 0.86 |
| 5.35 | 6.29 | 1.14 | 1.63 | 0.01 | 1.69 | 1.03 | 1.08 | 3.33 | 1.34 | 3.42 |
| 5.45 | 8.95 | 1.40 | 0.92 | 0.18 | 1.89 | 1.20 | 1.09 | 3.88 | 1.22 | 5.29 |
| 5.55 | 6.44 | 1.22 | 0.34 | 0.74 | 1.71 | 1.58 | 1.09 | 2.81 | 0.90 | 3.55 |
| 5.65 | 2.61 | 0.99 | 0.20 | 1.88 | 1.28 | 2.00 | 0.97 | 0.92 | 0.82 | 0.94 |
| 5.75 | 0.68 | 0.84 | 0.59 | 3.04 | 0.86 | 1.73 | 0.82 | 0.14 | 1.06 | 0.09 |
| 5.85 | 0.06 | 0.82 | 0.75 | 3.33 | 0.65 | 1.14 | 0.75 | 0.04 | 1.23 | 0.01 |
| 5.95 | 0 | 0.94 | 0.63 | 2.25 | 0.60 | 0.87 | 0.82 | 0.17 | 1.10 | 0 |

At 525 K:

| r (Å) | O–O | O–F | O–Fe | O–Pd | F–F | F–Fe | F–Pd | Fe–Fe | Fe–Pd | Pd–Pd |
| --- | --- | --- | --- | --- | --- | --- | --- | --- | --- | --- |
| 1.75 | 0 | 0 | 0.68 | 0.03 | 0 | 0.72 | 0 | 0 | 0 | 0 |
| 1.85 | 0 | 0 | 7.31 | 1.39 | 0 | 8.66 | 0.15 | 0 | 0 | 0 |
| 1.95 | 0 | 0 | 6.77 | 19.86 | 0 | 12.99 | 1.20 | 0 | 0 | 0 |
| 2.05 | 0 | 0 | 1.02 | 24.68 | 0 | 4.92 | 0.97 | 0 | 0 | 0 |
| 2.15 | 0 | 0 | 0.07 | 6.17 | 0 | 0.88 | 0.23 | 0 | 0 | 0 |
| 2.25 | 0 | 0 | 0.01 | 0.54 | 0.02 | 0.12 | 0.01 | 0 | 0 | 0 |
| 2.35 | 0 | 0.01 | 0 | 0.04 | 0.20 | 0.01 | 0 | 0 | 0 | 0.01 |
| 2.45 | 0 | 0.10 | 0 | 0 | 0.89 | 0 | 0 | 0 | 0 | 0.33 |
| 2.55 | 0 | 0.52 | 0 | 0 | 2.51 | 0 | 0 | 0 | 0 | 4.39 |
| 2.65 | 0 | 1.13 | 0 | 0 | 4.04 | 0 | 0 | 0 | 0 | 16.16 |
| 2.75 | 0 | 1.43 | 0 | 0 | 4.28 | 0 | 0.03 | 0 | 0.03 | 20.95 |
| 2.85 | 0 | 1.26 | 0 | 0.01 | 3.23 | 0 | 0.11 | 0 | 0.15 | 11.80 |
| 2.95 | 0 | 0.77 | 0 | 0.14 | 1.93 | 0 | 0.29 | 0 | 0.43 | 3.19 |
| 3.05 | 0 | 0.59 | 0 | 0.66 | 1.06 | 0 | 0.58 | 0 | 0.83 | 0.45 |
| 3.15 | 0 | 0.74 | 0 | 1.91 | 0.68 | 0 | 0.75 | 0 | 0.98 | 0.07 |
| 3.25 | 0 | 1.21 | 0 | 3.23 | 0.54 | 0.01 | 0.84 | 0 | 1.17 | 0 |
| 3.35 | 0 | 1.54 | 0 | 3.48 | 0.47 | 0.05 | 0.79 | 0.02 | 1.36 | 0 |
| 3.45 | 0 | 1.33 | 0 | 4.01 | 0.42 | 0.12 | 0.84 | 0.17 | 1.27 | 0 |
| 3.55 | 0 | 0.97 | 0 | 3.15 | 0.39 | 0.28 | 0.83 | 1.01 | 0.99 | 0 |
| 3.65 | 0 | 0.71 | 0 | 1.60 | 0.44 | 0.56 | 0.85 | 3.50 | 0.68 | 0 |
| 3.75 | 0.06 | 0.52 | 0 | 0.40 | 0.85 | 1.03 | 0.74 | 7.11 | 0.73 | 0 |
| 3.85 | 1.87 | 0.43 | 0.01 | 0.12 | 1.39 | 1.61 | 0.65 | 5.59 | 0.82 | 0 |
| 3.95 | 8.55 | 0.34 | 0.04 | 0.20 | 1.37 | 2.15 | 0.60 | 1.76 | 0.50 | 0 |
| 4.05 | 10.03 | 0.32 | 0.17 | 0.78 | 1.05 | 2.47 | 0.60 | 0.23 | 0.39 | 0 |
| 4.15 | 4.57 | 0.44 | 0.51 | 2.38 | 0.95 | 2.52 | 0.65 | 0.01 | 0.44 | 0 |
| 4.25 | 1.15 | 0.60 | 0.92 | 4.35 | 0.97 | 2.38 | 0.66 | 0 | 0.42 | 0 |
| 4.35 | 0.24 | 0.81 | 0.93 | 5.61 | 0.99 | 2.27 | 0.64 | 0 | 0.37 | 0.06 |
| 4.45 | 0.03 | 0.92 | 0.68 | 5.18 | 1.03 | 1.98 | 0.60 | 0 | 0.53 | 0.52 |
| 4.55 | 0 | 0.96 | 0.83 | 2.97 | 1.06 | 1.60 | 0.59 | 0 | 0.81 | 2.06 |
| 4.65 | 0 | 0.96 | 1.15 | 0.91 | 1.06 | 1.10 | 0.65 | 0 | 1.15 | 4.60 |
| 4.75 | 0 | 0.87 | 1.42 | 0.22 | 1.07 | 0.67 | 0.74 | 0.05 | 1.17 | 5.66 |
| 4.85 | 0 | 0.69 | 1.41 | 0.02 | 1.03 | 0.40 | 0.87 | 0.18 | 1.06 | 4.05 |
| 4.95 | 0.05 | 0.45 | 1.55 | 0 | 1.04 | 0.31 | 0.93 | 0.55 | 0.76 | 1.74 |
| 5.05 | 0.32 | 0.37 | 1.75 | 0 | 1.07 | 0.38 | 0.97 | 1.29 | 0.62 | 0.41 |
| 5.15 | 1.06 | 0.44 | 2.01 | 0 | 1.18 | 0.53 | 0.96 | 2.19 | 0.68 | 0.27 |
| 5.25 | 2.83 | 0.66 | 1.92 | 0 | 1.36 | 0.74 | 1.01 | 2.86 | 0.93 | 1.01 |
| 5.35 | 5.36 | 0.96 | 1.42 | 0.05 | 1.49 | 0.91 | 1.06 | 3.40 | 1.20 | 2.85 |
| 5.45 | 6.88 | 1.20 | 0.96 | 0.25 | 1.55 | 1.19 | 1.04 | 3.62 | 1.23 | 4.26 |
| 5.55 | 6.00 | 1.22 | 0.60 | 0.87 | 1.46 | 1.50 | 0.99 | 2.88 | 0.97 | 3.66 |
| 5.65 | 3.84 | 1.15 | 0.51 | 1.75 | 1.27 | 1.90 | 0.91 | 1.52 | 0.88 | 1.75 |
| 5.75 | 1.73 | 0.96 | 0.67 | 2.48 | 1.05 | 1.86 | 0.85 | 0.50 | 0.98 | 0.52 |
| 5.85 | 0.57 | 0.86 | 0.73 | 2.83 | 0.87 | 1.47 | 0.81 | 0.13 | 1.17 | 0.09 |
| 5.95 | 0.13 | 0.84 | 0.69 | 2.34 | 0.79 | 1.08 | 0.82 | 0.11 | 1.11 | 0.01 |

At 750 K:

| r (Å) | O–O | O–F | O–Fe | O–Pd | F–F | F–Fe | F–Pd | Fe–Fe | Fe–Pd | Pd–Pd |
| --- | --- | --- | --- | --- | --- | --- | --- | --- | --- | --- |
| 1.65 | 0 | 0 | 0 | 0 | 0 | 0.01 | 0 | 0 | 0 | 0 |
| 1.75 | 0 | 0 | 1.29 | 0.01 | 0 | 1.33 | 0 | 0 | 0 | 0 |
| 1.85 | 0 | 0 | 6.77 | 2.64 | 0 | 8.99 | 0.17 | 0 | 0 | 0 |
| 1.95 | 0 | 0 | 6.16 | 19.95 | 0 | 11.30 | 1.05 | 0 | 0 | 0 |
| 2.05 | 0 | 0 | 1.60 | 21.98 | 0 | 5.38 | 0.91 | 0 | 0 | 0 |
| 2.15 | 0 | 0 | 0.25 | 7.63 | 0.01 | 1.36 | 0.34 | 0 | 0 | 0 |
| 2.25 | 0 | 0.01 | 0.04 | 1.21 | 0.09 | 0.31 | 0.08 | 0 | 0 | 0 |
| 2.35 | 0 | 0.05 | 0.01 | 0.16 | 0.43 | 0.07 | 0.02 | 0 | 0 | 0.04 |
| 2.45 | 0 | 0.28 | 0 | 0.02 | 1.30 | 0.02 | 0 | 0 | 0 | 0.73 |
| 2.55 | 0 | 0.74 | 0 | 0.01 | 2.56 | 0.01 | 0 | 0 | 0 | 5.46 |
| 2.65 | 0 | 1.15 | 0 | 0 | 3.57 | 0 | 0.03 | 0 | 0 | 14.61 |
| 2.75 | 0 | 1.29 | 0 | 0.03 | 3.68 | 0 | 0.07 | 0 | 0.02 | 18.44 |
| 2.85 | 0 | 1.10 | 0 | 0.05 | 3.07 | 0 | 0.19 | 0 | 0.10 | 12.31 |
| 2.95 | 0 | 0.79 | 0 | 0.22 | 2.08 | 0 | 0.34 | 0 | 0.24 | 4.80 |
| 3.05 | 0 | 0.75 | 0 | 0.91 | 1.16 | 0 | 0.54 | 0 | 0.60 | 1.30 |
| 3.15 | 0 | 0.90 | 0 | 1.90 | 0.73 | 0.01 | 0.67 | 0 | 1.14 | 0.30 |
| 3.25 | 0 | 1.19 | 0 | 3.11 | 0.49 | 0.02 | 0.72 | 0.01 | 1.40 | 0.07 |
| 3.35 | 0 | 1.21 | 0 | 3.48 | 0.43 | 0.04 | 0.76 | 0.02 | 1.45 | 0.01 |
| 3.45 | 0 | 1.12 | 0 | 3.61 | 0.42 | 0.09 | 0.74 | 0.17 | 1.21 | 0 |
| 3.55 | 0 | 0.82 | 0 | 2.74 | 0.47 | 0.20 | 0.76 | 0.85 | 0.90 | 0 |
| 3.65 | 0.04 | 0.63 | 0 | 1.82 | 0.58 | 0.43 | 0.73 | 2.95 | 0.76 | 0 |
| 3.75 | 0.36 | 0.46 | 0 | 0.81 | 0.92 | 0.76 | 0.71 | 6.05 | 0.84 | 0 |
| 3.85 | 2.68 | 0.40 | 0 | 0.32 | 1.29 | 1.29 | 0.64 | 5.87 | 0.70 | 0 |
| 3.95 | 7.91 | 0.39 | 0.04 | 0.36 | 1.23 | 1.79 | 0.59 | 2.76 | 0.43 | 0 |
| 4.05 | 8.95 | 0.41 | 0.13 | 1.12 | 1.08 | 2.36 | 0.63 | 0.74 | 0.25 | 0 |
| 4.15 | 4.89 | 0.51 | 0.29 | 2.31 | 0.95 | 2.77 | 0.67 | 0.10 | 0.28 | 0 |
| 4.25 | 1.62 | 0.64 | 0.69 | 3.84 | 0.96 | 2.80 | 0.71 | 0.01 | 0.41 | 0.03 |
| 4.35 | 0.45 | 0.70 | 0.79 | 5.27 | 1.01 | 2.63 | 0.70 | 0 | 0.49 | 0.20 |
| 4.45 | 0.07 | 0.79 | 0.75 | 4.81 | 1.10 | 2.22 | 0.71 | 0 | 0.59 | 0.69 |
| 4.55 | 0.02 | 0.77 | 0.69 | 3.11 | 1.18 | 1.64 | 0.69 | 0 | 0.76 | 2.14 |
| 4.65 | 0.02 | 0.77 | 0.67 | 1.49 | 1.18 | 1.11 | 0.72 | 0.01 | 0.98 | 4.00 |
| 4.75 | 0 | 0.77 | 1.08 | 0.49 | 1.16 | 0.68 | 0.79 | 0.05 | 1.09 | 4.81 |
| 4.85 | 0.03 | 0.73 | 1.53 | 0.14 | 1.14 | 0.41 | 0.86 | 0.17 | 1.15 | 4.03 |
| 4.95 | 0.17 | 0.71 | 2.04 | 0.02 | 1.11 | 0.31 | 0.90 | 0.52 | 1.02 | 2.29 |
| 5.05 | 0.48 | 0.75 | 2.31 | 0.01 | 1.11 | 0.32 | 0.93 | 1.02 | 0.84 | 0.96 |
| 5.15 | 1.46 | 0.81 | 2.17 | 0.02 | 1.15 | 0.47 | 0.92 | 1.79 | 0.82 | 0.57 |
| 5.25 | 2.95 | 0.86 | 1.82 | 0.04 | 1.19 | 0.63 | 0.90 | 2.72 | 0.82 | 1.24 |
| 5.35 | 4.50 | 0.91 | 1.21 | 0.14 | 1.27 | 0.85 | 0.94 | 3.42 | 0.98 | 2.60 |
| 5.45 | 5.94 | 0.97 | 0.71 | 0.35 | 1.28 | 1.09 | 0.91 | 3.47 | 1.07 | 3.54 |
| 5.55 | 5.45 | 0.99 | 0.61 | 0.92 | 1.22 | 1.41 | 0.85 | 2.86 | 1.08 | 3.29 |
| 5.65 | 4.07 | 0.98 | 0.69 | 1.63 | 1.14 | 1.77 | 0.88 | 1.88 | 1.04 | 2.23 |
| 5.75 | 2.41 | 0.91 | 0.89 | 2.27 | 1.06 | 1.90 | 0.87 | 0.95 | 0.99 | 0.94 |
| 5.85 | 1.08 | 0.91 | 0.98 | 2.46 | 1.02 | 1.67 | 0.91 | 0.36 | 1.06 | 0.30 |
| 5.95 | 0.48 | 0.89 | 0.90 | 2.17 | 0.98 | 1.29 | 0.94 | 0.16 | 1.03 | 0.09 |

At 1000 K:

| r (Å) | O–O | O–F | O–Fe | O–Pd | F–F | F–Fe | F–Pd | Fe–Fe | Fe–Pd | Pd–Pd |
| --- | --- | --- | --- | --- | --- | --- | --- | --- | --- | --- |
| 1.65 | 0 | 0 | 0.02 | 0 | 0 | 0.05 | 0 | 0 | 0 | 0 |
| 1.75 | 0 | 0 | 1.69 | 0.07 | 0 | 1.95 | 0 | 0 | 0 | 0 |
| 1.85 | 0 | 0 | 5.87 | 3.76 | 0 | 8.60 | 0.26 | 0 | 0 | 0 |
| 1.95 | 0 | 0 | 5.93 | 18.56 | 0 | 10.01 | 0.85 | 0 | 0 | 0 |
| 2.05 | 0 | 0 | 2.10 | 19.77 | 0 | 5.45 | 0.89 | 0 | 0 | 0 |
| 2.15 | 0 | 0 | 0.44 | 8.97 | 0.02 | 1.97 | 0.37 | 0 | 0 | 0 |
| 2.25 | 0 | 0.02 | 0.13 | 2.08 | 0.18 | 0.60 | 0.13 | 0 | 0 | 0 |
| 2.35 | 0 | 0.11 | 0.02 | 0.50 | 0.63 | 0.19 | 0.05 | 0 | 0 | 0.15 |
| 2.45 | 0 | 0.35 | 0.01 | 0.13 | 1.51 | 0.07 | 0.02 | 0 | 0 | 1.23 |
| 2.55 | 0 | 0.79 | 0.01 | 0.04 | 2.44 | 0.02 | 0.02 | 0 | 0 | 6.03 |
| 2.65 | 0 | 1.06 | 0 | 0.01 | 3.23 | 0.01 | 0.05 | 0 | 0.01 | 12.88 |
| 2.75 | 0 | 1.19 | 0 | 0.05 | 3.33 | 0 | 0.12 | 0 | 0.04 | 15.88 |
| 2.85 | 0 | 1.04 | 0 | 0.20 | 2.83 | 0 | 0.19 | 0 | 0.11 | 12.12 |
| 2.95 | 0 | 0.90 | 0 | 0.56 | 2.09 | 0 | 0.33 | 0 | 0.27 | 6.36 |
| 3.05 | 0 | 0.82 | 0 | 0.98 | 1.38 | 0.01 | 0.51 | 0 | 0.61 | 2.50 |
| 3.15 | 0 | 0.92 | 0 | 1.91 | 0.88 | 0.01 | 0.64 | 0 | 1.03 | 0.78 |
| 3.25 | 0 | 1.08 | 0 | 2.63 | 0.62 | 0.02 | 0.71 | 0.01 | 1.21 | 0.23 |
| 3.35 | 0 | 1.08 | 0 | 3.15 | 0.46 | 0.05 | 0.73 | 0.05 | 1.40 | 0.05 |
| 3.45 | 0 | 1.04 | 0 | 3.09 | 0.45 | 0.11 | 0.72 | 0.22 | 1.18 | 0.01 |
| 3.55 | 0 | 0.85 | 0 | 2.80 | 0.46 | 0.24 | 0.72 | 0.89 | 1.01 | 0.01 |
| 3.65 | 0.01 | 0.66 | 0 | 1.86 | 0.63 | 0.43 | 0.69 | 2.80 | 0.86 | 0 |
| 3.75 | 0.50 | 0.53 | 0 | 1.18 | 0.92 | 0.76 | 0.66 | 5.26 | 0.84 | 0 |
| 3.85 | 3.06 | 0.39 | 0.02 | 0.73 | 1.18 | 1.21 | 0.68 | 5.44 | 0.72 | 0 |
| 3.95 | 7.40 | 0.44 | 0.06 | 0.66 | 1.20 | 1.69 | 0.65 | 3.23 | 0.48 | 0 |
| 4.05 | 7.79 | 0.46 | 0.13 | 1.09 | 1.09 | 2.20 | 0.63 | 1.31 | 0.31 | 0 |
| 4.15 | 4.94 | 0.52 | 0.33 | 2.31 | 0.99 | 2.60 | 0.67 | 0.32 | 0.24 | 0.01 |
| 4.25 | 2.27 | 0.58 | 0.52 | 3.55 | 0.97 | 2.69 | 0.71 | 0.07 | 0.37 | 0.07 |
| 4.35 | 0.88 | 0.72 | 0.71 | 4.48 | 1.03 | 2.61 | 0.70 | 0.02 | 0.45 | 0.24 |
| 4.45 | 0.18 | 0.73 | 0.64 | 4.24 | 1.07 | 2.26 | 0.72 | 0.01 | 0.61 | 0.92 |
| 4.55 | 0.11 | 0.72 | 0.75 | 3.31 | 1.16 | 1.77 | 0.72 | 0.01 | 0.80 | 2.02 |
| 4.65 | 0.05 | 0.75 | 0.81 | 2.05 | 1.17 | 1.23 | 0.74 | 0.04 | 0.94 | 3.20 |
| 4.75 | 0.04 | 0.75 | 0.99 | 0.88 | 1.18 | 0.82 | 0.82 | 0.06 | 1.03 | 4.22 |
| 4.85 | 0.11 | 0.76 | 1.40 | 0.38 | 1.17 | 0.52 | 0.82 | 0.21 | 1.05 | 3.88 |
| 4.95 | 0.33 | 0.76 | 1.80 | 0.12 | 1.14 | 0.38 | 0.90 | 0.52 | 1.01 | 2.64 |
| 5.05 | 0.65 | 0.82 | 2.15 | 0.04 | 1.16 | 0.37 | 0.91 | 1.07 | 0.90 | 1.51 |
| 5.15 | 1.52 | 0.83 | 2.28 | 0.03 | 1.13 | 0.45 | 0.91 | 1.73 | 0.88 | 1.07 |
| 5.25 | 2.83 | 0.89 | 1.87 | 0.08 | 1.16 | 0.59 | 0.89 | 2.45 | 0.86 | 1.41 |
| 5.35 | 4.01 | 0.90 | 1.35 | 0.18 | 1.21 | 0.82 | 0.89 | 2.97 | 0.98 | 2.13 |
| 5.45 | 4.70 | 0.93 | 0.95 | 0.46 | 1.19 | 1.03 | 0.88 | 3.09 | 0.99 | 2.96 |
| 5.55 | 4.64 | 0.96 | 0.63 | 0.87 | 1.16 | 1.33 | 0.89 | 2.86 | 1.02 | 3.04 |
| 5.65 | 4.33 | 0.95 | 0.69 | 1.43 | 1.12 | 1.66 | 0.86 | 2.17 | 1.04 | 2.28 |
| 5.75 | 2.99 | 0.94 | 0.94 | 1.91 | 1.07 | 1.79 | 0.89 | 1.32 | 1.06 | 1.51 |
| 5.85 | 1.82 | 0.90 | 0.94 | 2.23 | 1.03 | 1.65 | 0.90 | 0.64 | 1.07 | 0.62 |
| 5.95 | 0.84 | 0.91 | 0.94 | 2.07 | 1.03 | 1.37 | 0.95 | 0.32 | 0.94 | 0.25 |

At 1225 K:

| r (Å) | O–O | O–F | O–Fe | O–Pd | F–F | F–Fe | F–Pd | Fe–Fe | Fe–Pd | Pd–Pd |
| --- | --- | --- | --- | --- | --- | --- | --- | --- | --- | --- |
| 1.65 | 0 | 0 | 0.20 | 0 | 0 | 0.14 | 0 | 0 | 0 | 0 |
| 1.75 | 0 | 0 | 1.99 | 0.21 | 0 | 2.41 | 0.02 | 0 | 0 | 0 |
| 1.85 | 0 | 0 | 5.83 | 4.80 | 0 | 8.20 | 0.27 | 0 | 0 | 0 |
| 1.95 | 0 | 0 | 4.81 | 17.14 | 0 | 8.97 | 0.84 | 0 | 0 | 0 |
| 2.05 | 0 | 0 | 2.38 | 17.52 | 0.01 | 5.22 | 0.75 | 0 | 0 | 0 |
| 2.15 | 0 | 0.01 | 0.72 | 8.99 | 0.07 | 2.27 | 0.41 | 0 | 0 | 0 |
| 2.25 | 0 | 0.03 | 0.18 | 3.24 | 0.26 | 0.90 | 0.15 | 0 | 0 | 0.02 |
| 2.35 | 0 | 0.15 | 0.07 | 0.93 | 0.77 | 0.33 | 0.07 | 0 | 0 | 0.26 |
| 2.45 | 0 | 0.38 | 0.01 | 0.31 | 1.60 | 0.14 | 0.06 | 0 | 0.01 | 2.21 |
| 2.55 | 0 | 0.76 | 0.01 | 0.11 | 2.36 | 0.07 | 0.05 | 0 | 0 | 6.67 |
| 2.65 | 0 | 0.98 | 0 | 0.12 | 2.92 | 0.03 | 0.09 | 0 | 0.02 | 12.22 |
| 2.75 | 0 | 1.17 | 0 | 0.09 | 3.01 | 0.02 | 0.18 | 0 | 0.04 | 13.85 |
| 2.85 | 0 | 1.05 | 0 | 0.28 | 2.66 | 0.01 | 0.24 | 0 | 0.11 | 11.07 |
| 2.95 | 0 | 0.97 | 0 | 0.66 | 2.04 | 0.01 | 0.41 | 0 | 0.30 | 6.59 |
| 3.05 | 0 | 0.94 | 0 | 1.27 | 1.51 | 0.01 | 0.49 | 0.01 | 0.52 | 3.08 |
| 3.15 | 0 | 1.02 | 0 | 1.86 | 1.05 | 0.03 | 0.59 | 0.01 | 0.92 | 1.30 |
| 3.25 | 0 | 1.09 | 0 | 2.48 | 0.72 | 0.05 | 0.67 | 0.02 | 1.14 | 0.50 |
| 3.35 | 0.01 | 1.03 | 0 | 3.01 | 0.57 | 0.09 | 0.67 | 0.11 | 1.29 | 0.17 |
| 3.45 | 0.01 | 0.98 | 0 | 2.87 | 0.51 | 0.17 | 0.72 | 0.39 | 1.23 | 0.07 |
| 3.55 | 0 | 0.74 | 0 | 2.41 | 0.54 | 0.36 | 0.73 | 1.13 | 1.00 | 0.04 |
| 3.65 | 0.06 | 0.61 | 0 | 1.93 | 0.66 | 0.57 | 0.68 | 3.03 | 0.95 | 0.03 |
| 3.75 | 0.81 | 0.50 | 0 | 1.40 | 0.89 | 0.87 | 0.66 | 4.62 | 0.95 | 0.01 |
| 3.85 | 3.54 | 0.48 | 0.03 | 0.98 | 1.13 | 1.29 | 0.64 | 4.84 | 0.68 | 0.01 |
| 3.95 | 6.34 | 0.46 | 0.08 | 0.96 | 1.16 | 1.67 | 0.65 | 3.16 | 0.49 | 0.02 |
| 4.05 | 6.71 | 0.47 | 0.19 | 1.47 | 1.09 | 2.09 | 0.65 | 1.48 | 0.39 | 0.02 |
| 4.15 | 4.91 | 0.54 | 0.30 | 2.45 | 1.01 | 2.35 | 0.66 | 0.58 | 0.30 | 0.06 |
| 4.25 | 2.53 | 0.60 | 0.45 | 3.24 | 1.00 | 2.46 | 0.68 | 0.16 | 0.38 | 0.16 |
| 4.35 | 1.23 | 0.64 | 0.65 | 3.81 | 1.02 | 2.38 | 0.72 | 0.07 | 0.49 | 0.48 |
| 4.45 | 0.40 | 0.70 | 0.69 | 3.79 | 1.06 | 2.13 | 0.74 | 0.04 | 0.65 | 1.06 |
| 4.55 | 0.25 | 0.71 | 0.64 | 3.16 | 1.12 | 1.74 | 0.76 | 0.04 | 0.74 | 2.06 |
| 4.65 | 0.18 | 0.75 | 0.81 | 2.04 | 1.14 | 1.30 | 0.77 | 0.06 | 0.88 | 3.11 |
| 4.75 | 0.18 | 0.77 | 1.13 | 1.22 | 1.16 | 0.95 | 0.83 | 0.16 | 1.00 | 3.77 |
| 4.85 | 0.28 | 0.80 | 1.37 | 0.60 | 1.17 | 0.66 | 0.85 | 0.35 | 1.05 | 3.26 |
| 4.95 | 0.63 | 0.76 | 1.72 | 0.24 | 1.14 | 0.53 | 0.90 | 0.66 | 0.97 | 2.68 |
| 5.05 | 1.08 | 0.84 | 2.09 | 0.10 | 1.14 | 0.48 | 0.92 | 1.20 | 0.91 | 1.82 |
| 5.15 | 1.80 | 0.88 | 2.07 | 0.10 | 1.15 | 0.54 | 0.88 | 1.70 | 0.87 | 1.47 |
| 5.25 | 2.77 | 0.88 | 1.77 | 0.17 | 1.17 | 0.65 | 0.88 | 2.29 | 0.88 | 1.64 |
| 5.35 | 3.74 | 0.91 | 1.48 | 0.34 | 1.18 | 0.82 | 0.87 | 2.73 | 0.95 | 2.21 |
| 5.45 | 4.01 | 0.91 | 1.07 | 0.60 | 1.17 | 1.03 | 0.87 | 2.81 | 0.95 | 2.64 |
| 5.55 | 4.18 | 0.95 | 0.83 | 1.00 | 1.16 | 1.29 | 0.86 | 2.59 | 0.99 | 2.66 |
| 5.65 | 3.82 | 0.90 | 0.83 | 1.40 | 1.12 | 1.54 | 0.87 | 2.09 | 1.02 | 2.12 |
| 5.75 | 2.84 | 0.92 | 0.83 | 1.68 | 1.08 | 1.59 | 0.88 | 1.39 | 1.05 | 1.50 |
| 5.85 | 2.06 | 0.93 | 0.90 | 1.88 | 1.04 | 1.53 | 0.90 | 0.81 | 1.02 | 0.79 |
| 5.95 | 1.12 | 0.88 | 0.96 | 1.80 | 1.01 | 1.30 | 0.92 | 0.54 | 0.92 | 0.40 |

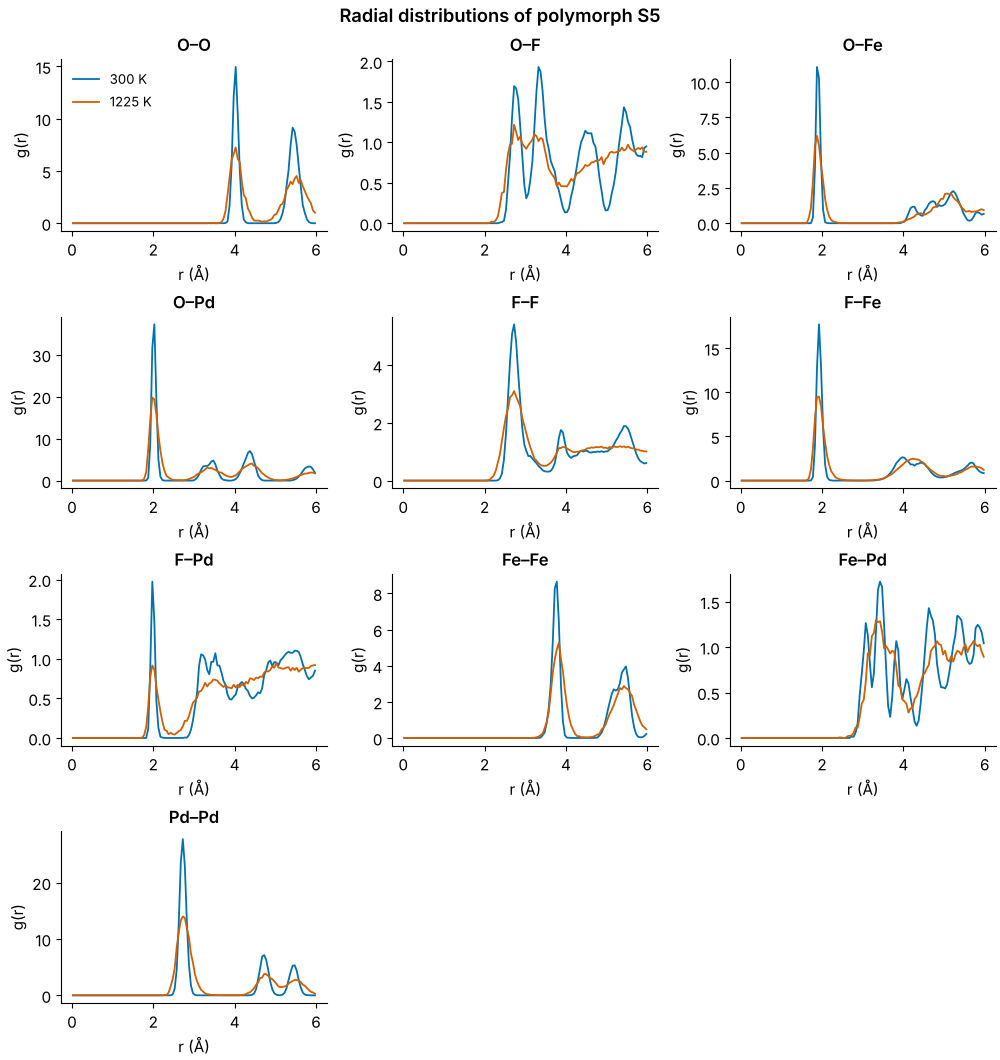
The radial distribution of each pair of elements in polymorph S5, at 300 and 1225 K.

The number of neighbours is the integral of 4πr²ρ g(r) out to the minimum after the first peak, on the finer steps. A peak under 0.8 doesn't count, and a pair is left out unless g(r), smoothed, then falls to under 1 and under 0.6 of the peak within the range gathered.

| T (K) | Pair | Peak (Å) | Height | Minimum (Å) | Of the second round the first | Of the first round the second |
| --- | --- | --- | --- | --- | --- | --- |
| 300 | O–O | 4.03 | 14.9 | 4.45 | 3.00 | 3.00 |
| 525 | O–O | 4.03 | 10.8 | 4.65 | 3.00 | 3.00 |
| 750 | O–O | 4.03 | 9.7 | 4.75 | 3.00 | 3.00 |
| 1000 | O–O | 4.03 | 8.4 | 4.75 | 3.00 | 3.00 |
| 1225 | O–O | 4.03 | 7.3 | 4.75 | 3.00 | 3.00 |
| 300 | O–F | 2.73 | 1.7 | 3.05 | 2.03 | 0.29 |
| 525 | O–F | 2.73 | 1.5 | 3.10 | 2.20 | 0.31 |
| 1000 | O–F | 2.73 | 1.2 | 3.95 | 6.09 | 0.87 |
| 1225 | O–F | 2.73 | 1.2 | 4.00 | 6.26 | 0.89 |
| 300 | O–Fe | 1.88 | 11.1 | 2.30 | 1.00 | 0.40 |
| 525 | O–Fe | 1.88 | 9.2 | 2.40 | 1.00 | 0.40 |
| 750 | O–Fe | 1.88 | 8.0 | 2.55 | 1.00 | 0.40 |
| 1000 | O–Fe | 1.93 | 7.0 | 2.70 | 1.00 | 0.40 |
| 1225 | O–Fe | 1.88 | 6.2 | 2.80 | 1.00 | 0.40 |
| 300 | O–Pd | 2.02 | 37.2 | 2.40 | 3.00 | 1.50 |
| 525 | O–Pd | 2.02 | 30.2 | 2.55 | 3.00 | 1.50 |
| 750 | O–Pd | 1.98 | 26.3 | 2.65 | 3.00 | 1.50 |
| 1000 | O–Pd | 1.98 | 22.7 | 2.65 | 3.00 | 1.50 |
| 1225 | O–Pd | 1.98 | 19.8 | 2.70 | 2.98 | 1.49 |
| 300 | F–F | 2.73 | 5.4 | 3.55 | 8.12 | 8.12 |
| 525 | F–F | 2.68 | 4.4 | 3.55 | 7.87 | 7.87 |
| 750 | F–F | 2.68 | 3.8 | 3.45 | 7.34 | 7.34 |
| 1000 | F–F | 2.68 | 3.4 | 3.50 | 7.39 | 7.39 |
| 1225 | F–F | 2.73 | 3.1 | 3.50 | 7.43 | 7.43 |
| 300 | F–Fe | 1.93 | 17.7 | 2.40 | 1.86 | 5.20 |
| 525 | F–Fe | 1.93 | 14.5 | 2.70 | 1.86 | 5.20 |
| 750 | F–Fe | 1.93 | 12.4 | 2.85 | 1.86 | 5.20 |
| 1000 | F–Fe | 1.93 | 10.9 | 2.95 | 1.86 | 5.20 |
| 1225 | F–Fe | 1.93 | 9.5 | 2.95 | 1.86 | 5.20 |
| 300 | F–Pd | 1.98 | 2.0 | 2.40 | 0.14 | 0.50 |
| 525 | F–Pd | 1.98 | 1.5 | 2.55 | 0.14 | 0.50 |
| 750 | F–Pd | 1.98 | 1.2 | 2.50 | 0.14 | 0.50 |
| 1000 | F–Pd | 2.02 | 1.0 | 2.50 | 0.14 | 0.50 |
| 300 | Fe–Fe | 3.78 | 8.7 | 4.25 | 4.80 | 4.80 |
| 525 | Fe–Fe | 3.78 | 7.7 | 4.40 | 4.80 | 4.80 |
| 750 | Fe–Fe | 3.78 | 6.7 | 4.45 | 4.80 | 4.80 |
| 1000 | Fe–Fe | 3.83 | 5.7 | 4.50 | 4.80 | 4.80 |
| 1225 | Fe–Fe | 3.83 | 5.3 | 4.55 | 4.81 | 4.81 |
| 300 | Fe–Pd | 3.43 | 1.7 | 3.70 | 1.21 | 1.51 |
| 525 | Fe–Pd | 3.38 | 1.5 | 4.35 | 1.98 | 2.48 |
| 750 | Fe–Pd | 3.33 | 1.5 | 4.10 | 1.63 | 2.04 |
| 1000 | Fe–Pd | 3.33 | 1.4 | 4.15 | 1.66 | 2.07 |
| 1225 | Fe–Pd | 3.33 | 1.3 | 4.15 | 1.67 | 2.08 |
| 300 | Pd–Pd | 2.73 | 27.7 | 3.30 | 6.00 | 6.00 |
| 525 | Pd–Pd | 2.73 | 21.9 | 3.40 | 6.00 | 6.00 |
| 750 | Pd–Pd | 2.73 | 19.5 | 3.55 | 6.00 | 6.00 |
| 1000 | Pd–Pd | 2.73 | 16.3 | 3.75 | 6.00 | 6.00 |
| 1225 | Pd–Pd | 2.73 | 14.0 | 3.95 | 6.00 | 6.00 |

### Vibrational spectra

Each element's spectrum is the power of the Fourier transform of its velocities, in overlapping windows of 4 ps, with the frequencies corrected for the time step. For comparison the 1350 harmonic modes of the same box were found at 0 K by finite displacements, up to 19.7 THz, and none is imaginary beyond 0.3i THz. The difference between the two is from expansion and anharmonic motion.

The spectrum of O in 1/THz, smoothed by a Gaussian of σ = 0.30 THz, up to 22.2 THz and without the empty rows:

| THz | Harmonic | 300 K | 525 K | 750 K | 1000 K | 1225 K |
| --- | --- | --- | --- | --- | --- | --- |
| 0.25 | 0.001 | 0.000 | 0.001 | 0.001 | 0.001 | 0.001 |
| 0.75 | 0.003 | 0.003 | 0.004 | 0.004 | 0.004 | 0.004 |
| 1.25 | 0.010 | 0.010 | 0.012 | 0.012 | 0.013 | 0.014 |
| 1.75 | 0.020 | 0.020 | 0.019 | 0.020 | 0.020 | 0.020 |
| 2.25 | 0.017 | 0.017 | 0.016 | 0.017 | 0.018 | 0.019 |
| 2.75 | 0.016 | 0.018 | 0.018 | 0.018 | 0.022 | 0.021 |
| 3.25 | 0.017 | 0.020 | 0.021 | 0.022 | 0.024 | 0.022 |
| 3.75 | 0.020 | 0.018 | 0.019 | 0.019 | 0.018 | 0.017 |
| 4.25 | 0.013 | 0.011 | 0.013 | 0.013 | 0.014 | 0.015 |
| 4.75 | 0.010 | 0.011 | 0.011 | 0.011 | 0.013 | 0.015 |
| 5.25 | 0.009 | 0.010 | 0.010 | 0.010 | 0.013 | 0.016 |
| 5.75 | 0.010 | 0.011 | 0.012 | 0.012 | 0.014 | 0.017 |
| 6.25 | 0.011 | 0.012 | 0.012 | 0.013 | 0.014 | 0.016 |
| 6.75 | 0.011 | 0.011 | 0.012 | 0.012 | 0.014 | 0.016 |
| 7.25 | 0.011 | 0.011 | 0.013 | 0.012 | 0.014 | 0.017 |
| 7.75 | 0.012 | 0.013 | 0.012 | 0.011 | 0.014 | 0.016 |
| 8.25 | 0.009 | 0.010 | 0.010 | 0.010 | 0.013 | 0.017 |
| 8.75 | 0.008 | 0.008 | 0.009 | 0.010 | 0.015 | 0.020 |
| 9.25 | 0.005 | 0.006 | 0.009 | 0.011 | 0.018 | 0.023 |
| 9.75 | 0.003 | 0.007 | 0.011 | 0.013 | 0.021 | 0.029 |
| 10.25 | 0.006 | 0.007 | 0.011 | 0.016 | 0.027 | 0.036 |
| 10.75 | 0.004 | 0.008 | 0.015 | 0.021 | 0.037 | 0.050 |
| 11.25 | 0.003 | 0.010 | 0.024 | 0.034 | 0.053 | 0.069 |
| 11.75 | 0.002 | 0.018 | 0.054 | 0.065 | 0.086 | 0.094 |
| 12.25 | 0.010 | 0.066 | 0.134 | 0.126 | 0.127 | 0.117 |
| 12.75 | 0.119 | 0.202 | 0.193 | 0.167 | 0.138 | 0.127 |
| 13.25 | 0.310 | 0.210 | 0.131 | 0.135 | 0.130 | 0.129 |
| 13.75 | 0.140 | 0.088 | 0.103 | 0.124 | 0.140 | 0.136 |
| 14.25 | 0.056 | 0.135 | 0.174 | 0.164 | 0.146 | 0.121 |
| 14.75 | 0.202 | 0.221 | 0.183 | 0.149 | 0.113 | 0.087 |
| 15.25 | 0.253 | 0.142 | 0.093 | 0.086 | 0.071 | 0.060 |
| 15.75 | 0.085 | 0.046 | 0.042 | 0.048 | 0.051 | 0.051 |
| 16.25 | 0.008 | 0.020 | 0.027 | 0.036 | 0.044 | 0.048 |
| 16.75 | 0.000 | 0.015 | 0.026 | 0.036 | 0.047 | 0.052 |
| 17.25 | 0.001 | 0.018 | 0.040 | 0.047 | 0.060 | 0.061 |
| 17.75 | 0.004 | 0.036 | 0.072 | 0.070 | 0.073 | 0.067 |
| 18.25 | 0.012 | 0.096 | 0.116 | 0.093 | 0.074 | 0.065 |
| 18.75 | 0.109 | 0.176 | 0.115 | 0.092 | 0.059 | 0.054 |
| 19.25 | 0.306 | 0.135 | 0.064 | 0.063 | 0.044 | 0.040 |
| 19.75 | 0.145 | 0.047 | 0.031 | 0.038 | 0.033 | 0.029 |
| 20.25 | 0.010 | 0.017 | 0.019 | 0.024 | 0.024 | 0.024 |
| 20.75 | 0.000 | 0.010 | 0.014 | 0.018 | 0.019 | 0.020 |
| 21.25 | 0.000 | 0.007 | 0.011 | 0.014 | 0.015 | 0.016 |
| 21.75 | 0.000 | 0.006 | 0.009 | 0.011 | 0.012 | 0.014 |
| 22.25 | 0.000 | 0.006 | 0.007 | 0.009 | 0.010 | 0.011 |

The spectrum of F in 1/THz, smoothed by a Gaussian of σ = 0.30 THz, up to 22.2 THz and without the empty rows:

| THz | Harmonic | 300 K | 525 K | 750 K | 1000 K | 1225 K |
| --- | --- | --- | --- | --- | --- | --- |
| 0.25 | 0.001 | 0.000 | 0.001 | 0.003 | 0.003 | 0.002 |
| 0.75 | 0.003 | 0.002 | 0.005 | 0.009 | 0.011 | 0.010 |
| 1.25 | 0.009 | 0.010 | 0.014 | 0.026 | 0.027 | 0.028 |
| 1.75 | 0.028 | 0.031 | 0.035 | 0.047 | 0.047 | 0.050 |
| 2.25 | 0.045 | 0.051 | 0.055 | 0.067 | 0.066 | 0.071 |
| 2.75 | 0.070 | 0.080 | 0.076 | 0.083 | 0.086 | 0.085 |
| 3.25 | 0.086 | 0.091 | 0.087 | 0.086 | 0.089 | 0.087 |
| 3.75 | 0.087 | 0.084 | 0.089 | 0.088 | 0.090 | 0.089 |
| 4.25 | 0.097 | 0.088 | 0.095 | 0.091 | 0.093 | 0.093 |
| 4.75 | 0.093 | 0.097 | 0.094 | 0.097 | 0.099 | 0.099 |
| 5.25 | 0.100 | 0.103 | 0.101 | 0.106 | 0.104 | 0.104 |
| 5.75 | 0.109 | 0.110 | 0.108 | 0.108 | 0.107 | 0.107 |
| 6.25 | 0.117 | 0.116 | 0.111 | 0.106 | 0.107 | 0.105 |
| 6.75 | 0.111 | 0.106 | 0.105 | 0.104 | 0.103 | 0.098 |
| 7.25 | 0.091 | 0.094 | 0.097 | 0.099 | 0.093 | 0.090 |
| 7.75 | 0.072 | 0.079 | 0.081 | 0.081 | 0.076 | 0.077 |
| 8.25 | 0.055 | 0.065 | 0.069 | 0.064 | 0.061 | 0.062 |
| 8.75 | 0.065 | 0.054 | 0.052 | 0.047 | 0.047 | 0.049 |
| 9.25 | 0.037 | 0.037 | 0.039 | 0.036 | 0.038 | 0.040 |
| 9.75 | 0.024 | 0.033 | 0.035 | 0.031 | 0.033 | 0.034 |
| 10.25 | 0.039 | 0.031 | 0.028 | 0.026 | 0.028 | 0.031 |
| 10.75 | 0.032 | 0.024 | 0.022 | 0.024 | 0.027 | 0.030 |
| 11.25 | 0.020 | 0.018 | 0.021 | 0.025 | 0.028 | 0.031 |
| 11.75 | 0.013 | 0.019 | 0.025 | 0.028 | 0.030 | 0.032 |
| 12.25 | 0.010 | 0.026 | 0.032 | 0.032 | 0.034 | 0.035 |
| 12.75 | 0.021 | 0.038 | 0.039 | 0.038 | 0.038 | 0.038 |
| 13.25 | 0.058 | 0.046 | 0.046 | 0.043 | 0.043 | 0.040 |
| 13.75 | 0.061 | 0.054 | 0.050 | 0.046 | 0.044 | 0.041 |
| 14.25 | 0.061 | 0.061 | 0.054 | 0.046 | 0.043 | 0.041 |
| 14.75 | 0.065 | 0.068 | 0.057 | 0.046 | 0.042 | 0.038 |
| 15.25 | 0.087 | 0.069 | 0.052 | 0.043 | 0.038 | 0.034 |
| 15.75 | 0.081 | 0.044 | 0.035 | 0.034 | 0.032 | 0.030 |
| 16.25 | 0.017 | 0.018 | 0.023 | 0.026 | 0.026 | 0.027 |
| 16.75 | 0.001 | 0.015 | 0.021 | 0.023 | 0.024 | 0.024 |
| 17.25 | 0.007 | 0.023 | 0.025 | 0.023 | 0.023 | 0.022 |
| 17.75 | 0.031 | 0.030 | 0.027 | 0.023 | 0.021 | 0.020 |
| 18.25 | 0.045 | 0.029 | 0.025 | 0.021 | 0.018 | 0.017 |
| 18.75 | 0.037 | 0.020 | 0.018 | 0.016 | 0.015 | 0.014 |
| 19.25 | 0.010 | 0.010 | 0.012 | 0.013 | 0.012 | 0.012 |
| 19.75 | 0.002 | 0.005 | 0.008 | 0.009 | 0.009 | 0.009 |
| 20.25 | 0.000 | 0.003 | 0.005 | 0.007 | 0.007 | 0.008 |
| 20.75 | 0.000 | 0.003 | 0.004 | 0.005 | 0.006 | 0.006 |
| 21.25 | 0.000 | 0.002 | 0.003 | 0.004 | 0.005 | 0.005 |
| 21.75 | 0.000 | 0.002 | 0.003 | 0.003 | 0.004 | 0.004 |
| 22.25 | 0.000 | 0.001 | 0.002 | 0.003 | 0.003 | 0.004 |

The spectrum of Fe in 1/THz, smoothed by a Gaussian of σ = 0.30 THz, up to 22.2 THz and without the empty rows:

| THz | Harmonic | 300 K | 525 K | 750 K | 1000 K | 1225 K |
| --- | --- | --- | --- | --- | --- | --- |
| 0.25 | 0.004 | 0.001 | 0.002 | 0.002 | 0.003 | 0.002 |
| 0.75 | 0.007 | 0.005 | 0.009 | 0.008 | 0.014 | 0.011 |
| 1.25 | 0.022 | 0.022 | 0.024 | 0.030 | 0.032 | 0.034 |
| 1.75 | 0.059 | 0.059 | 0.054 | 0.059 | 0.059 | 0.063 |
| 2.25 | 0.080 | 0.075 | 0.071 | 0.069 | 0.069 | 0.077 |
| 2.75 | 0.085 | 0.090 | 0.079 | 0.072 | 0.077 | 0.084 |
| 3.25 | 0.078 | 0.085 | 0.076 | 0.071 | 0.077 | 0.081 |
| 3.75 | 0.063 | 0.063 | 0.068 | 0.068 | 0.075 | 0.079 |
| 4.25 | 0.071 | 0.066 | 0.072 | 0.070 | 0.075 | 0.081 |
| 4.75 | 0.069 | 0.073 | 0.071 | 0.076 | 0.078 | 0.085 |
| 5.25 | 0.078 | 0.081 | 0.080 | 0.085 | 0.088 | 0.092 |
| 5.75 | 0.090 | 0.093 | 0.093 | 0.095 | 0.100 | 0.102 |
| 6.25 | 0.100 | 0.106 | 0.100 | 0.101 | 0.106 | 0.106 |
| 6.75 | 0.090 | 0.093 | 0.095 | 0.102 | 0.101 | 0.101 |
| 7.25 | 0.067 | 0.076 | 0.087 | 0.093 | 0.094 | 0.093 |
| 7.75 | 0.056 | 0.070 | 0.078 | 0.082 | 0.086 | 0.086 |
| 8.25 | 0.054 | 0.069 | 0.074 | 0.081 | 0.081 | 0.082 |
| 8.75 | 0.070 | 0.071 | 0.075 | 0.081 | 0.081 | 0.081 |
| 9.25 | 0.061 | 0.065 | 0.079 | 0.087 | 0.087 | 0.082 |
| 9.75 | 0.050 | 0.078 | 0.098 | 0.097 | 0.094 | 0.078 |
| 10.25 | 0.102 | 0.102 | 0.104 | 0.095 | 0.087 | 0.071 |
| 10.75 | 0.116 | 0.106 | 0.096 | 0.087 | 0.073 | 0.062 |
| 11.25 | 0.124 | 0.093 | 0.081 | 0.070 | 0.056 | 0.051 |
| 11.75 | 0.102 | 0.073 | 0.059 | 0.048 | 0.041 | 0.039 |
| 12.25 | 0.066 | 0.040 | 0.035 | 0.033 | 0.031 | 0.032 |
| 12.75 | 0.011 | 0.023 | 0.026 | 0.026 | 0.025 | 0.027 |
| 13.25 | 0.018 | 0.023 | 0.024 | 0.023 | 0.023 | 0.024 |
| 13.75 | 0.025 | 0.025 | 0.023 | 0.021 | 0.022 | 0.022 |
| 14.25 | 0.027 | 0.025 | 0.022 | 0.020 | 0.020 | 0.021 |
| 14.75 | 0.025 | 0.026 | 0.023 | 0.020 | 0.019 | 0.018 |
| 15.25 | 0.035 | 0.028 | 0.022 | 0.019 | 0.017 | 0.016 |
| 15.75 | 0.032 | 0.018 | 0.015 | 0.015 | 0.014 | 0.014 |
| 16.25 | 0.006 | 0.008 | 0.010 | 0.012 | 0.012 | 0.013 |
| 16.75 | 0.000 | 0.007 | 0.009 | 0.010 | 0.011 | 0.011 |
| 17.25 | 0.003 | 0.009 | 0.010 | 0.010 | 0.010 | 0.010 |
| 17.75 | 0.013 | 0.011 | 0.011 | 0.010 | 0.009 | 0.010 |
| 18.25 | 0.015 | 0.011 | 0.011 | 0.009 | 0.008 | 0.008 |
| 18.75 | 0.013 | 0.010 | 0.008 | 0.008 | 0.006 | 0.007 |
| 19.25 | 0.009 | 0.006 | 0.005 | 0.006 | 0.005 | 0.006 |
| 19.75 | 0.003 | 0.003 | 0.003 | 0.004 | 0.004 | 0.005 |
| 20.25 | 0.000 | 0.002 | 0.003 | 0.003 | 0.003 | 0.004 |
| 20.75 | 0.000 | 0.001 | 0.002 | 0.003 | 0.003 | 0.003 |
| 21.25 | 0.000 | 0.001 | 0.002 | 0.002 | 0.002 | 0.003 |
| 21.75 | 0.000 | 0.001 | 0.001 | 0.002 | 0.002 | 0.002 |
| 22.25 | 0.000 | 0.001 | 0.001 | 0.001 | 0.002 | 0.002 |

The spectrum of Pd in 1/THz, smoothed by a Gaussian of σ = 0.30 THz, up to 22.2 THz and without the empty rows:

| THz | Harmonic | 300 K | 525 K | 750 K | 1000 K | 1225 K |
| --- | --- | --- | --- | --- | --- | --- |
| 0.25 | 0.008 | 0.003 | 0.004 | 0.007 | 0.005 | 0.006 |
| 0.75 | 0.017 | 0.017 | 0.025 | 0.028 | 0.025 | 0.032 |
| 1.25 | 0.060 | 0.059 | 0.068 | 0.078 | 0.087 | 0.103 |
| 1.75 | 0.112 | 0.113 | 0.107 | 0.122 | 0.129 | 0.145 |
| 2.25 | 0.094 | 0.101 | 0.106 | 0.121 | 0.140 | 0.167 |
| 2.75 | 0.122 | 0.159 | 0.183 | 0.206 | 0.240 | 0.233 |
| 3.25 | 0.236 | 0.271 | 0.287 | 0.275 | 0.262 | 0.220 |
| 3.75 | 0.253 | 0.213 | 0.215 | 0.194 | 0.171 | 0.159 |
| 4.25 | 0.141 | 0.123 | 0.136 | 0.137 | 0.139 | 0.132 |
| 4.75 | 0.122 | 0.128 | 0.120 | 0.115 | 0.119 | 0.114 |
| 5.25 | 0.105 | 0.114 | 0.101 | 0.098 | 0.108 | 0.114 |
| 5.75 | 0.097 | 0.107 | 0.108 | 0.113 | 0.118 | 0.122 |
| 6.25 | 0.109 | 0.120 | 0.116 | 0.122 | 0.114 | 0.113 |
| 6.75 | 0.129 | 0.124 | 0.114 | 0.101 | 0.085 | 0.082 |
| 7.25 | 0.114 | 0.094 | 0.091 | 0.069 | 0.057 | 0.051 |
| 7.75 | 0.085 | 0.067 | 0.052 | 0.042 | 0.036 | 0.033 |
| 8.25 | 0.040 | 0.032 | 0.023 | 0.022 | 0.020 | 0.021 |
| 8.75 | 0.014 | 0.014 | 0.012 | 0.012 | 0.013 | 0.014 |
| 9.25 | 0.006 | 0.007 | 0.007 | 0.008 | 0.009 | 0.010 |
| 9.75 | 0.003 | 0.005 | 0.005 | 0.006 | 0.007 | 0.008 |
| 10.25 | 0.004 | 0.004 | 0.004 | 0.005 | 0.006 | 0.007 |
| 10.75 | 0.003 | 0.003 | 0.003 | 0.004 | 0.005 | 0.007 |
| 11.25 | 0.001 | 0.002 | 0.003 | 0.004 | 0.006 | 0.008 |
| 11.75 | 0.000 | 0.002 | 0.004 | 0.006 | 0.008 | 0.009 |
| 12.25 | 0.000 | 0.004 | 0.009 | 0.010 | 0.010 | 0.010 |
| 12.75 | 0.006 | 0.014 | 0.014 | 0.013 | 0.012 | 0.011 |
| 13.25 | 0.021 | 0.016 | 0.011 | 0.013 | 0.012 | 0.011 |
| 13.75 | 0.011 | 0.009 | 0.011 | 0.013 | 0.012 | 0.011 |
| 14.25 | 0.006 | 0.016 | 0.016 | 0.014 | 0.012 | 0.009 |
| 14.75 | 0.020 | 0.023 | 0.016 | 0.012 | 0.009 | 0.007 |
| 15.25 | 0.026 | 0.015 | 0.008 | 0.007 | 0.006 | 0.005 |
| 15.75 | 0.015 | 0.005 | 0.004 | 0.004 | 0.004 | 0.004 |
| 16.25 | 0.002 | 0.002 | 0.002 | 0.002 | 0.003 | 0.003 |
| 16.75 | 0.000 | 0.001 | 0.001 | 0.002 | 0.002 | 0.002 |
| 17.25 | 0.000 | 0.001 | 0.001 | 0.002 | 0.002 | 0.002 |
| 17.75 | 0.000 | 0.001 | 0.002 | 0.002 | 0.002 | 0.002 |
| 18.25 | 0.000 | 0.002 | 0.002 | 0.002 | 0.002 | 0.002 |
| 18.75 | 0.001 | 0.003 | 0.002 | 0.002 | 0.001 | 0.001 |
| 19.25 | 0.005 | 0.002 | 0.001 | 0.001 | 0.001 | 0.001 |
| 19.75 | 0.003 | 0.001 | 0.001 | 0.001 | 0.001 | 0.001 |
| 20.25 | 0.000 | 0.000 | 0.000 | 0.001 | 0.001 | 0.001 |
| 20.75 | 0.000 | 0.000 | 0.000 | 0.000 | 0.000 | 0.001 |

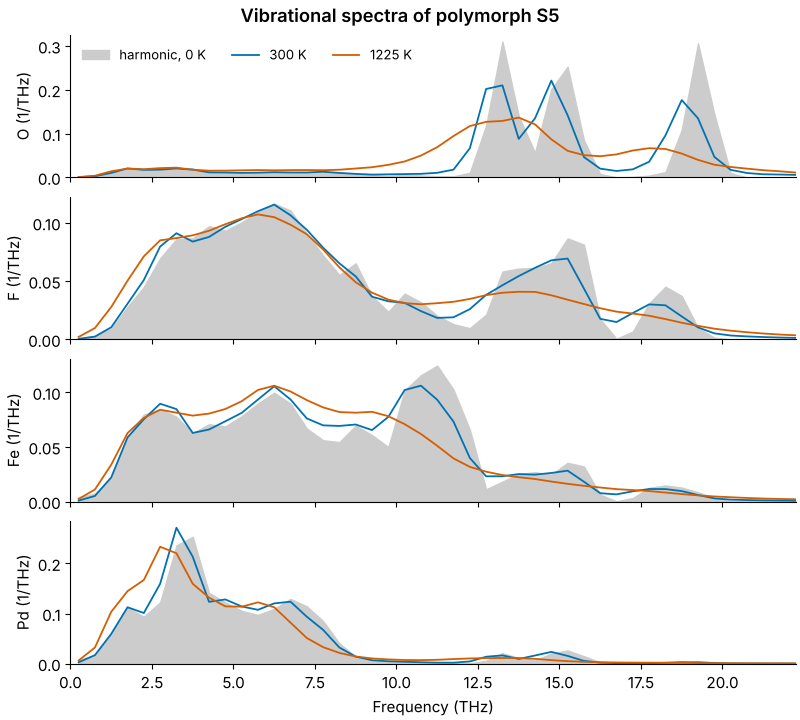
Each element's vibrational spectrum in polymorph S5, from its velocities at 300 and 1225 K, over the harmonic spectrum of the same box at 0 K (grey). Each curve has an area of 1.

Each element's mean frequency is the first moment of its spectrum before smoothing, from 0.2 THz to a quarter above the highest harmonic mode. Broad tails count in it, so it can rise while the peaks fall. The table has it in THz, with the error from the scatter between parts of the run, and its change from the harmonic one.

| Element | Harmonic | 300 K | 525 K | 750 K | 1000 K | 1225 K |
| --- | --- | --- | --- | --- | --- | --- |
| O | 14.61 | 14.32 ± 0.06 (−2.0%) | 14.00 ± 0.02 (−4.2%) | 13.96 ± 0.06 (−4.5%) | 13.59 ± 0.10 (−7.0%) | 13.38 ± 0.03 (−8.4%) |
| F | 8.77 | 8.62 ± 0.01 (−1.6%) | 8.54 ± 0.04 (−2.6%) | 8.29 ± 0.02 (−5.4%) | 8.24 ± 0.04 (−6.0%) | 8.19 ± 0.06 (−6.5%) |
| Fe | 8.09 | 7.96 ± 0.04 (−1.6%) | 7.95 ± 0.06 (−1.8%) | 7.86 ± 0.04 (−2.9%) | 7.68 ± 0.03 (−5.1%) | 7.57 ± 0.04 (−6.5%) |
| Pd | 5.13 | 5.04 ± 0.01 (−1.6%) | 4.85 ± 0.05 (−5.5%) | 4.73 ± 0.05 (−7.8%) | 4.62 ± 0.06 (−9.8%) | 4.55 ± 0.02 (−11.3%) |

In the heating the potential warned, for 84% of the configurations, that its answers are less reliable.

In the runs beside the melt the potential warned, for 35% of the configurations, that its answers are less reliable.

In the runs at fixed temperatures the potential warned, for 99% of the configurations, that its answers are less reliable.

## Ion migration in Fe5Pd4O2F14, polymorph S5

Barriers to a vacancy's hops by the climbing-image nudged elastic band, in a learned interatomic potential that is given the cell's charge. It asks whether any ion moves easily enough to conduct. Only single vacancies are followed. Interstitials, the cost of making a vacancy, its trapping by dopants, grain boundaries and electronic conduction are left out, and the nuclei are classical. In the r²SCAN+rVV10 relaxation this structure had no gap, though another spin order or a hybrid functional may open one. In a true metal the charges are only nominal, and a real vacancy would be screened. No run with vacancies was made. No barrier was checked in DFT.

### The cell

The hops below are between the numbered atoms of the cell as the potential relaxed it.

Relaxed again in the learned potential, the cell has 50 atoms, with a = 5.371, b = 5.463 and c = 27.316 Å, α = 90.8°, β = 90.0° and γ = 119.4°. Its volume is 13.957 Å³ per atom, 3.6% more than in r²SCAN+rVV10. This is the smallest cell with its shortest edges, and all directions below refer to it.

(This table is printed above, under “Molecular dynamics of Fe5Pd4O2F14, polymorph S5”.)

### Hops of an F vacancy

Taking out one F ion leaves a cell of charge +1, by the nominal charges, and that was given to the potential. The box was 3×2×1 cells, with 300 sites and a width of 9.5 Å. All energies are differences at one charge. In C2/c the cell's 28 F sites are of 7 kinds, with 175 distinct hops of up to 6.5 Å. The shortest, and any others needed to join the sites, were calculated, 48 in all. A longer hop, or a way through another element's sites, can be easier, so the barriers below are upper bounds in that respect.

For each hop both ends were relaxed, and a band of seven images between them was relaxed with its highest image climbing to the saddle, until no nudged force was over 0.03 eV/Å. Each band follows, with the moving ion's fractional coordinates. Energies are measured from the lowest point of all the bands, which is the vacancy's lowest form and can lie between two sites. A band can settle on a ridge or fail to converge, so those that failed, and those within 0.25 eV of the highest crossing, were tried twice more from other starts. The lowest is kept.

Hop 1 takes the ion from the site of atom 16 in cell [0 1 0] to that of atom 10. At the highest image its neighbours are Fe at 1.82, F at 2.65, F at 2.68, Fe at 2.91, Fe at 2.94, F at 2.98 Å. The tries that converged had saddles at 1.023, 1.022 and 1.024 eV.

| Path (Å) | x | y | z | Energy (eV) |
| --- | --- | --- | --- | --- |
| 0.00 | 0.914 | 1.423 | 0.130 | 0.489 |
| 0.36 | 0.905 | 1.406 | 0.130 | 0.505 |
| 0.70 | 0.869 | 1.360 | 0.130 | 0.670 |
| 1.04 | 0.818 | 1.309 | 0.129 | 0.945 |
| 1.36 | 0.768 | 1.259 | 0.128 | 1.022 |
| 1.78 | 0.708 | 1.190 | 0.126 | 0.930 |
| 2.20 | 0.650 | 1.123 | 0.123 | 0.633 |
| 2.61 | 0.609 | 1.077 | 0.117 | 0.509 |
| 3.02 | 0.576 | 1.041 | 0.111 | 0.495 |

Hop 2 takes the ion from the site of atom 29 in cell [0 0 0] to that of atom 8. At the highest image its neighbours are Fe at 1.83, Pd at 2.50, F at 2.76, F at 2.82, O at 2.85, F at 3.02 Å. The tries that converged had saddles at 0.643, 0.644 and 0.644 eV.

| Path (Å) | x | y | z | Energy (eV) |
| --- | --- | --- | --- | --- |
| 0.00 | 0.491 | 0.022 | 0.390 | 0.001 |
| 0.37 | 0.463 | 0.014 | 0.385 | 0.022 |
| 0.76 | 0.432 | 0.004 | 0.378 | 0.112 |
| 1.15 | 0.404 | 0.009 | 0.368 | 0.343 |
| 1.56 | 0.379 | 0.023 | 0.357 | 0.569 |
| 1.97 | 0.350 | 0.035 | 0.346 | 0.643 |
| 2.30 | 0.321 | 0.042 | 0.336 | 0.604 |
| 2.63 | 0.290 | 0.049 | 0.328 | 0.501 |
| 2.97 | 0.273 | 0.057 | 0.324 | 0.483 |

Hop 3 takes the ion from the site of atom 30 in cell [0 −1 0] to that of atom 7. At the highest image its neighbours are Fe at 1.82, F at 2.56, F at 2.60, F at 2.70, Fe at 2.81, Fe at 2.86 Å. The tries that converged had saddles at 1.166, 1.167 and 1.168 eV.

| Path (Å) | x | y | z | Energy (eV) |
| --- | --- | --- | --- | --- |
| 0.00 | 0.457 | -0.024 | 0.598 | 0.569 |
| 0.36 | 0.439 | -0.021 | 0.597 | 0.577 |
| 0.73 | 0.413 | -0.010 | 0.592 | 0.691 |
| 1.10 | 0.391 | 0.016 | 0.583 | 1.026 |
| 1.48 | 0.372 | 0.045 | 0.575 | 1.166 |
| 1.96 | 0.344 | 0.081 | 0.564 | 0.986 |
| 2.44 | 0.326 | 0.128 | 0.554 | 0.658 |
| 2.93 | 0.328 | 0.183 | 0.547 | 0.513 |
| 3.44 | 0.335 | 0.225 | 0.542 | 0.482 |

Hop 4 takes the ion from the site of atom 27 in cell [1 0 0] to that of atom 15. At the highest image its neighbours are Fe at 1.85, Pd at 2.49, F at 2.76, Pd at 2.93, O at 2.94, O at 3.06 Å. The tries that converged had saddles at 0.768, 0.769 and 0.769 eV.

| Path (Å) | x | y | z | Energy (eV) |
| --- | --- | --- | --- | --- |
| 0.00 | 1.068 | 0.519 | 0.867 | 0.003 |
| 0.42 | 1.052 | 0.484 | 0.867 | 0.023 |
| 0.84 | 1.035 | 0.435 | 0.864 | 0.143 |
| 1.26 | 1.004 | 0.379 | 0.855 | 0.456 |
| 1.67 | 0.970 | 0.321 | 0.846 | 0.685 |
| 2.06 | 0.935 | 0.260 | 0.837 | 0.768 |
| 2.46 | 0.900 | 0.199 | 0.829 | 0.674 |
| 2.85 | 0.856 | 0.137 | 0.824 | 0.526 |
| 3.24 | 0.822 | 0.095 | 0.822 | 0.493 |

Hop 5 takes the ion from the site of atom 25 in cell [0 0 0] to that of atom 7. At the highest image its neighbours are Fe at 1.82, F at 2.59, F at 2.65, F at 2.65, Fe at 2.86, Fe at 3.00 Å. The tries that converged had saddles at 1.139, 1.140 and 1.139 eV.

| Path (Å) | x | y | z | Energy (eV) |
| --- | --- | --- | --- | --- |
| 0.00 | 0.177 | 0.278 | 0.452 | 0.571 |
| 0.47 | 0.203 | 0.288 | 0.461 | 0.602 |
| 0.93 | 0.238 | 0.304 | 0.472 | 0.738 |
| 1.37 | 0.268 | 0.298 | 0.484 | 1.016 |
| 1.79 | 0.293 | 0.285 | 0.496 | 1.139 |
| 2.20 | 0.317 | 0.275 | 0.508 | 1.033 |
| 2.59 | 0.337 | 0.265 | 0.519 | 0.758 |
| 2.96 | 0.337 | 0.255 | 0.528 | 0.599 |
| 3.32 | 0.332 | 0.250 | 0.533 | 0.569 |

Hop 6 takes the ion from the site of atom 25 in cell [1 0 0] to that of atom 20. At the highest image its neighbours are Fe at 1.83, F at 2.55, F at 2.67, F at 2.74, Fe at 2.81, Fe at 2.94 Å. The tries that converged had saddles at 1.174, 1.171 and 1.176 eV.

| Path (Å) | x | y | z | Energy (eV) |
| --- | --- | --- | --- | --- |
| 0.00 | 1.130 | 0.270 | 0.453 | 0.624 |
| 0.37 | 1.104 | 0.276 | 0.458 | 0.634 |
| 0.75 | 1.076 | 0.289 | 0.464 | 0.687 |
| 1.14 | 1.040 | 0.298 | 0.472 | 0.822 |
| 1.53 | 0.993 | 0.287 | 0.481 | 1.065 |
| 1.91 | 0.945 | 0.269 | 0.490 | 1.171 |
| 2.45 | 0.890 | 0.252 | 0.505 | 0.956 |
| 2.97 | 0.845 | 0.228 | 0.517 | 0.623 |
| 3.47 | 0.828 | 0.209 | 0.521 | 0.569 |

Hop 7 takes the ion from the site of atom 30 in cell [0 −1 0] to that of atom 20. At the highest image its neighbours are Fe at 1.83, F at 2.61, F at 2.63, F at 2.64, Fe at 2.65, Fe at 2.85 Å. The tries that converged had saddles at 1.125, 1.125 and 1.125 eV.

| Path (Å) | x | y | z | Energy (eV) |
| --- | --- | --- | --- | --- |
| 0.00 | 0.482 | -0.040 | 0.597 | 0.623 |
| 0.35 | 0.509 | -0.031 | 0.594 | 0.637 |
| 0.72 | 0.544 | -0.030 | 0.589 | 0.726 |
| 1.10 | 0.588 | -0.009 | 0.580 | 0.986 |
| 1.50 | 0.631 | 0.017 | 0.569 | 1.125 |
| 1.96 | 0.683 | 0.048 | 0.558 | 0.968 |
| 2.42 | 0.733 | 0.088 | 0.546 | 0.652 |
| 2.90 | 0.766 | 0.135 | 0.536 | 0.512 |
| 3.38 | 0.794 | 0.178 | 0.529 | 0.481 |

Hop 8 takes the ion from the site of atom 26 in cell [−1 0 0] to that of atom 13. At the highest image its neighbours are Fe at 1.80, F at 2.60, F at 2.60, F at 2.64, Fe at 2.91, F at 3.07 Å. The tries that converged had saddles at 1.232, 1.229 and 1.229 eV.

| Path (Å) | x | y | z | Energy (eV) |
| --- | --- | --- | --- | --- |
| 0.00 | -0.374 | 0.792 | 0.975 | 0.574 |
| 0.49 | -0.334 | 0.779 | 0.970 | 0.605 |
| 0.97 | -0.284 | 0.760 | 0.964 | 0.758 |
| 1.43 | -0.213 | 0.751 | 0.961 | 1.097 |
| 1.88 | -0.139 | 0.747 | 0.960 | 1.229 |
| 2.30 | -0.068 | 0.748 | 0.959 | 1.135 |
| 2.72 | 0.000 | 0.750 | 0.958 | 0.855 |
| 3.12 | 0.053 | 0.755 | 0.960 | 0.652 |
| 3.50 | 0.075 | 0.757 | 0.961 | 0.630 |

Hop 9 takes the ion from the site of atom 20 in cell [−1 0 0] to that of atom 11. At the highest image its neighbours are Fe at 1.80, F at 2.65, F at 2.68, F at 2.71, Fe at 2.99, F at 3.00 Å. The tries that converged had saddles at 1.055, 1.056 and 1.057 eV.

| Path (Å) | x | y | z | Energy (eV) |
| --- | --- | --- | --- | --- |
| 0.00 | -0.166 | 0.217 | 0.528 | 0.457 |
| 0.53 | -0.132 | 0.235 | 0.538 | 0.490 |
| 1.04 | -0.090 | 0.262 | 0.550 | 0.646 |
| 1.55 | -0.055 | 0.308 | 0.563 | 0.944 |
| 2.04 | -0.024 | 0.356 | 0.577 | 1.055 |
| 2.43 | -0.001 | 0.392 | 0.587 | 0.979 |
| 2.81 | 0.025 | 0.426 | 0.596 | 0.755 |
| 3.18 | 0.025 | 0.443 | 0.605 | 0.630 |
| 3.53 | 0.026 | 0.449 | 0.609 | 0.623 |

Hop 10 takes the ion from the site of atom 24 in cell [0 0 0] to that of atom 9. At the highest image its neighbours are Fe at 1.80, F at 2.61, F at 2.63, F at 2.70, Fe at 2.90, F at 3.09 Å. The tries that converged had saddles at 1.036, 1.036 and 1.037 eV.

| Path (Å) | x | y | z | Energy (eV) |
| --- | --- | --- | --- | --- |
| 0.00 | 0.547 | 0.536 | 0.891 | 0.590 |
| 0.43 | 0.501 | 0.489 | 0.894 | 0.609 |
| 0.86 | 0.445 | 0.437 | 0.899 | 0.692 |
| 1.30 | 0.385 | 0.399 | 0.907 | 0.920 |
| 1.74 | 0.327 | 0.369 | 0.916 | 1.036 |
| 2.16 | 0.270 | 0.338 | 0.925 | 0.976 |
| 2.58 | 0.217 | 0.310 | 0.935 | 0.771 |
| 3.02 | 0.168 | 0.286 | 0.943 | 0.520 |
| 3.45 | 0.129 | 0.272 | 0.946 | 0.457 |

Hop 11 takes the ion from the site of atom 21 in cell [0 0 0] to that of atom 16. At the highest image its neighbours are Fe at 1.82, F at 2.56, Fe at 2.59, F at 2.60, F at 2.61, F at 2.99 Å. The tries that converged had saddles at 1.158, 1.158 and 1.159 eV.

| Path (Å) | x | y | z | Energy (eV) |
| --- | --- | --- | --- | --- |
| 0.00 | 0.924 | 0.259 | 0.039 | 0.496 |
| 0.41 | 0.938 | 0.269 | 0.044 | 0.532 |
| 0.82 | 0.960 | 0.295 | 0.052 | 0.713 |
| 1.24 | 0.982 | 0.338 | 0.062 | 1.032 |
| 1.66 | 1.001 | 0.380 | 0.074 | 1.158 |
| 2.17 | 1.013 | 0.421 | 0.089 | 0.979 |
| 2.69 | 0.995 | 0.436 | 0.104 | 0.743 |
| 3.20 | 0.962 | 0.439 | 0.117 | 0.620 |
| 3.73 | 0.933 | 0.445 | 0.127 | 0.574 |

Hop 12 takes the ion from the site of atom 29 in cell [0 0 0] to that of atom 18. At the highest image its neighbours are Fe at 1.80, F at 2.66, F at 2.87, O at 2.88, Fe at 2.92, F at 3.12 Å. The tries that converged had saddles at 1.088, 1.088 and 1.089 eV.

| Path (Å) | x | y | z | Energy (eV) |
| --- | --- | --- | --- | --- |
| 0.00 | 0.528 | 0.035 | 0.397 | 0.455 |
| 0.46 | 0.560 | 0.062 | 0.398 | 0.507 |
| 0.91 | 0.620 | 0.122 | 0.399 | 0.764 |
| 1.37 | 0.686 | 0.198 | 0.399 | 1.008 |
| 1.82 | 0.754 | 0.276 | 0.399 | 1.088 |
| 2.26 | 0.828 | 0.346 | 0.399 | 0.990 |
| 2.70 | 0.901 | 0.415 | 0.398 | 0.659 |
| 3.13 | 0.946 | 0.483 | 0.394 | 0.509 |
| 3.55 | 0.972 | 0.530 | 0.391 | 0.483 |

Hop 13 takes the ion from the site of atom 27 in cell [1 0 0] to that of atom 24. At the highest image its neighbours are Fe at 1.80, F at 2.70, F at 2.79, O at 2.89, Fe at 2.94, F at 2.98 Å. The tries that converged had saddles at 1.181, 1.181 and 1.181 eV.

| Path (Å) | x | y | z | Energy (eV) |
| --- | --- | --- | --- | --- |
| 0.00 | 1.040 | 0.547 | 0.871 | 0.454 |
| 0.55 | 0.996 | 0.554 | 0.877 | 0.509 |
| 1.09 | 0.939 | 0.569 | 0.882 | 0.727 |
| 1.62 | 0.863 | 0.584 | 0.883 | 1.059 |
| 2.14 | 0.779 | 0.590 | 0.885 | 1.181 |
| 2.53 | 0.714 | 0.587 | 0.888 | 1.077 |
| 2.92 | 0.653 | 0.584 | 0.890 | 0.716 |
| 3.30 | 0.602 | 0.570 | 0.889 | 0.527 |
| 3.68 | 0.572 | 0.559 | 0.888 | 0.495 |

Hop 14 takes the ion from the site of atom 23 in cell [0 0 0] to that of atom 7. At the highest image its neighbours are Fe at 1.79, F at 2.62, F at 2.68, F at 2.71, F at 3.09, Fe at 3.14 Å. The tries that converged had saddles at 1.114, 1.117 and 1.114 eV.

| Path (Å) | x | y | z | Energy (eV) |
| --- | --- | --- | --- | --- |
| 0.00 | 0.831 | 0.711 | 0.551 | 0.571 |
| 0.45 | 0.780 | 0.678 | 0.548 | 0.614 |
| 0.91 | 0.712 | 0.628 | 0.545 | 0.804 |
| 1.38 | 0.633 | 0.564 | 0.545 | 1.032 |
| 1.87 | 0.548 | 0.490 | 0.543 | 1.114 |
| 2.26 | 0.485 | 0.425 | 0.541 | 1.075 |
| 2.66 | 0.425 | 0.357 | 0.539 | 0.885 |
| 3.07 | 0.368 | 0.291 | 0.537 | 0.626 |
| 3.49 | 0.341 | 0.257 | 0.538 | 0.568 |

Hop 15 takes the ion from the site of atom 20 in cell [0 0 0] to that of atom 7. At the highest image its neighbours are Fe at 1.80, F at 2.58, F at 2.69, F at 2.71, Fe at 2.94, F at 3.00 Å. The tries that converged had saddles at 1.192, 1.194 and 1.193 eV.

| Path (Å) | x | y | z | Energy (eV) |
| --- | --- | --- | --- | --- |
| 0.00 | 0.804 | 0.204 | 0.524 | 0.571 |
| 0.57 | 0.753 | 0.206 | 0.521 | 0.709 |
| 1.13 | 0.677 | 0.226 | 0.519 | 1.081 |
| 1.67 | 0.591 | 0.237 | 0.520 | 1.192 |
| 2.05 | 0.525 | 0.233 | 0.521 | 1.115 |
| 2.43 | 0.461 | 0.226 | 0.524 | 0.894 |
| 2.81 | 0.406 | 0.228 | 0.527 | 0.701 |
| 3.19 | 0.372 | 0.243 | 0.532 | 0.631 |
| 3.56 | 0.344 | 0.250 | 0.535 | 0.624 |

Hop 16 takes the ion from the site of atom 16 in cell [0 0 0] to that of atom 14. At the highest image its neighbours are Fe at 1.82, Fe at 2.60, F at 2.62, F at 2.66, F at 2.67, F at 2.88 Å. The tries that converged had saddles at 0.988, 0.989 and 0.987 eV.

| Path (Å) | x | y | z | Energy (eV) |
| --- | --- | --- | --- | --- |
| 0.00 | 0.933 | 0.452 | 0.128 | 0.593 |
| 0.46 | 0.947 | 0.500 | 0.122 | 0.613 |
| 0.93 | 0.965 | 0.552 | 0.113 | 0.668 |
| 1.41 | 0.981 | 0.601 | 0.103 | 0.743 |
| 1.89 | 0.981 | 0.647 | 0.092 | 0.891 |
| 2.36 | 0.958 | 0.681 | 0.080 | 0.987 |
| 2.84 | 0.936 | 0.709 | 0.068 | 0.821 |
| 3.32 | 0.912 | 0.730 | 0.057 | 0.544 |
| 3.79 | 0.896 | 0.735 | 0.053 | 0.496 |

Hop 17 takes the ion from the site of atom 18 in cell [−1 0 0] to that of atom 12. At the highest image its neighbours are Fe at 1.79, F at 2.61, F at 2.62, O at 2.69, F at 2.91, Pd at 3.10 Å. The tries that converged had saddles at 1.112, 1.110 and 1.112 eV.

| Path (Å) | x | y | z | Energy (eV) |
| --- | --- | --- | --- | --- |
| 0.00 | -0.002 | 0.543 | 0.388 | 0.507 |
| 0.46 | 0.030 | 0.527 | 0.382 | 0.544 |
| 0.93 | 0.082 | 0.516 | 0.376 | 0.743 |
| 1.41 | 0.153 | 0.524 | 0.372 | 1.034 |
| 1.89 | 0.231 | 0.533 | 0.368 | 1.110 |
| 2.30 | 0.298 | 0.532 | 0.367 | 1.066 |
| 2.71 | 0.357 | 0.524 | 0.367 | 0.848 |
| 3.13 | 0.425 | 0.530 | 0.368 | 0.519 |
| 3.57 | 0.474 | 0.550 | 0.369 | 0.456 |

Hop 18 takes the ion from the site of atom 13 in cell [0 −1 −1] to that of atom 5. At the highest image its neighbours are Fe at 1.80, F at 2.63, F at 2.63, F at 2.65, F at 2.78, Fe at 2.87 Å. The tries that converged had saddles at 1.202, 1.205 and 1.204 eV.

| Path (Å) | x | y | z | Energy (eV) |
| --- | --- | --- | --- | --- |
| 0.00 | 0.097 | -0.233 | -0.035 | 0.628 |
| 0.48 | 0.145 | -0.192 | -0.029 | 0.663 |
| 0.95 | 0.203 | -0.134 | -0.023 | 0.808 |
| 1.41 | 0.252 | -0.068 | -0.014 | 1.083 |
| 1.87 | 0.292 | -0.002 | -0.004 | 1.202 |
| 2.28 | 0.327 | 0.057 | 0.005 | 1.106 |
| 2.69 | 0.358 | 0.111 | 0.014 | 0.819 |
| 3.07 | 0.381 | 0.164 | 0.020 | 0.609 |
| 3.45 | 0.391 | 0.194 | 0.022 | 0.575 |

Hop 19 takes the ion from the site of atom 25 in cell [1 1 0] to that of atom 22. At the highest image its neighbours are Fe at 1.79, F at 2.62, F at 2.64, F at 2.64, F at 3.00, F at 3.08 Å. The tries that converged had saddles at 1.229, 1.229 and 1.228 eV.

| Path (Å) | x | y | z | Energy (eV) |
| --- | --- | --- | --- | --- |
| 0.00 | 1.155 | 1.269 | 0.447 | 0.571 |
| 0.60 | 1.097 | 1.210 | 0.445 | 0.749 |
| 1.18 | 1.020 | 1.111 | 0.444 | 1.132 |
| 1.75 | 0.930 | 1.012 | 0.444 | 1.228 |
| 2.13 | 0.866 | 0.952 | 0.446 | 1.166 |
| 2.51 | 0.802 | 0.897 | 0.449 | 0.964 |
| 2.90 | 0.743 | 0.842 | 0.453 | 0.714 |
| 3.30 | 0.705 | 0.795 | 0.459 | 0.601 |
| 3.71 | 0.676 | 0.759 | 0.463 | 0.570 |

Hop 20 takes the ion from the site of atom 14 in cell [−1 −1 0] to that of atom 5. At the highest image its neighbours are Fe at 1.80, F at 2.63, F at 2.67, F at 2.68, F at 2.91, Fe at 2.92 Å. The tries that converged had saddles at 1.249, 1.248 and 1.248 eV.

| Path (Å) | x | y | z | Energy (eV) |
| --- | --- | --- | --- | --- |
| 0.00 | -0.115 | -0.267 | 0.053 | 0.629 |
| 0.61 | -0.070 | -0.243 | 0.052 | 0.705 |
| 1.22 | 0.021 | -0.161 | 0.052 | 1.097 |
| 1.81 | 0.120 | -0.068 | 0.049 | 1.248 |
| 2.27 | 0.197 | 0.001 | 0.046 | 1.139 |
| 2.72 | 0.268 | 0.068 | 0.042 | 0.850 |
| 3.17 | 0.318 | 0.124 | 0.034 | 0.689 |
| 3.61 | 0.354 | 0.170 | 0.027 | 0.613 |
| 4.04 | 0.382 | 0.207 | 0.022 | 0.589 |

Hop 21 takes the ion from the site of atom 30 in cell [−1 −1 0] to that of atom 11. At the highest image its neighbours are Fe at 1.79, F at 2.48, F at 2.57, F at 2.59, Fe at 2.83, F at 3.10 Å. The tries that converged had saddles at 1.263, 1.264 and 1.266 eV.

| Path (Å) | x | y | z | Energy (eV) |
| --- | --- | --- | --- | --- |
| 0.00 | -0.533 | -0.030 | 0.600 | 0.457 |
| 0.54 | -0.471 | 0.004 | 0.603 | 0.490 |
| 1.08 | -0.391 | 0.047 | 0.608 | 0.639 |
| 1.62 | -0.295 | 0.117 | 0.611 | 1.038 |
| 2.15 | -0.203 | 0.197 | 0.611 | 1.263 |
| 2.63 | -0.127 | 0.274 | 0.612 | 1.176 |
| 3.11 | -0.061 | 0.348 | 0.613 | 0.897 |
| 3.59 | -0.006 | 0.416 | 0.613 | 0.541 |
| 4.08 | 0.014 | 0.448 | 0.612 | 0.479 |

Hop 22 takes the ion from the site of atom 26 in cell [0 0 0] to that of atom 9. At the highest image its neighbours are Fe at 1.79, F at 2.56, F at 2.61, F at 2.64, F at 2.80, Fe at 2.93 Å. The tries that converged had saddles at 1.404, 1.407 and 1.406 eV.

| Path (Å) | x | y | z | Energy (eV) |
| --- | --- | --- | --- | --- |
| 0.00 | 0.617 | 0.811 | 0.977 | 0.590 |
| 0.67 | 0.584 | 0.747 | 0.977 | 0.715 |
| 1.33 | 0.485 | 0.641 | 0.975 | 1.224 |
| 1.98 | 0.382 | 0.530 | 0.971 | 1.404 |
| 2.45 | 0.309 | 0.452 | 0.967 | 1.292 |
| 2.92 | 0.240 | 0.379 | 0.962 | 1.001 |
| 3.38 | 0.177 | 0.319 | 0.955 | 0.771 |
| 3.84 | 0.127 | 0.277 | 0.949 | 0.655 |
| 4.29 | 0.088 | 0.243 | 0.945 | 0.629 |

Hop 23 takes the ion from the site of atom 32 in cell [0 1 0] to that of atom 28. At the highest image its neighbours are Pd at 2.00, Fe at 2.42, O at 2.67, F at 2.78, Pd at 2.98, F at 3.00 Å. The tries that converged had saddles at 1.390 and 1.385 eV.

| Path (Å) | x | y | z | Energy (eV) |
| --- | --- | --- | --- | --- |
| 0.00 | 0.422 | 1.439 | 0.114 | 0.002 |
| 0.64 | 0.410 | 1.414 | 0.118 | 0.027 |
| 1.28 | 0.382 | 1.369 | 0.127 | 0.247 |
| 1.91 | 0.316 | 1.319 | 0.142 | 0.879 |
| 2.54 | 0.249 | 1.269 | 0.159 | 1.219 |
| 3.17 | 0.206 | 1.188 | 0.173 | 1.385 |
| 3.97 | 0.200 | 1.074 | 0.175 | 1.113 |
| 4.78 | 0.210 | 0.974 | 0.174 | 0.557 |
| 5.59 | 0.196 | 0.942 | 0.177 | 0.454 |

Hop 24 takes the ion from the site of atom 29 in cell [0 0 0] to that of atom 12. At the highest image its neighbours are Fe at 1.83, F at 2.49, F at 2.62, Fe at 2.71, F at 2.74, F at 2.83 Å. The tries that converged had saddles at 1.587, 1.580 and 1.579 eV.

| Path (Å) | x | y | z | Energy (eV) |
| --- | --- | --- | --- | --- |
| 0.00 | 0.506 | 0.024 | 0.406 | 0.508 |
| 0.64 | 0.482 | 0.049 | 0.407 | 0.582 |
| 1.29 | 0.460 | 0.123 | 0.409 | 1.114 |
| 1.94 | 0.462 | 0.230 | 0.408 | 1.579 |
| 2.55 | 0.452 | 0.324 | 0.405 | 1.191 |
| 3.16 | 0.448 | 0.401 | 0.394 | 0.865 |
| 3.78 | 0.448 | 0.465 | 0.383 | 0.689 |
| 4.41 | 0.456 | 0.529 | 0.374 | 0.534 |
| 5.04 | 0.469 | 0.577 | 0.369 | 0.483 |

Hop 25 takes the ion from the site of atom 26 in cell [0 0 −1] to that of atom 5. At the highest image its neighbours are Fe at 1.90, F at 2.46, Fe at 2.49, F at 2.68, F at 2.69, F at 2.83 Å.

| Path (Å) | x | y | z | Energy (eV) |
| --- | --- | --- | --- | --- |
| 0.00 | 0.611 | 0.794 | -0.022 | 0.630 |
| 1.24 | 0.554 | 0.670 | -0.017 | 1.016 |
| 2.47 | 0.401 | 0.465 | -0.014 | 1.690 |
| 3.00 | 0.348 | 0.393 | -0.016 | 1.637 |
| 3.54 | 0.363 | 0.344 | -0.005 | 1.630 |
| 4.08 | 0.386 | 0.307 | 0.007 | 1.160 |
| 4.61 | 0.389 | 0.259 | 0.015 | 0.761 |
| 5.14 | 0.388 | 0.226 | 0.019 | 0.642 |
| 5.67 | 0.389 | 0.207 | 0.021 | 0.629 |

Hop 26 takes the ion from the site of atom 32 in cell [1 0 0] to that of atom 21. At the highest image its neighbours are Fe at 1.87, F at 2.44, Fe at 2.57, F at 2.68, F at 2.84, F at 2.85 Å. The tries that converged had saddles at 1.541 and 1.543 eV.

| Path (Å) | x | y | z | Energy (eV) |
| --- | --- | --- | --- | --- |
| 0.00 | 1.428 | 0.444 | 0.113 | 0.576 |
| 0.80 | 1.382 | 0.439 | 0.107 | 0.643 |
| 1.60 | 1.276 | 0.428 | 0.101 | 1.197 |
| 2.40 | 1.153 | 0.425 | 0.096 | 1.541 |
| 3.05 | 1.082 | 0.431 | 0.088 | 1.453 |
| 3.72 | 1.030 | 0.376 | 0.072 | 1.507 |
| 4.40 | 0.983 | 0.305 | 0.056 | 0.963 |
| 5.08 | 0.937 | 0.264 | 0.044 | 0.513 |
| 5.75 | 0.914 | 0.253 | 0.037 | 0.453 |

Hop 27 takes the ion from the site of atom 30 in cell [0 0 0] to that of atom 23. At the highest image its neighbours are Fe at 1.87, F at 2.58, Fe at 2.60, F at 2.60, F at 2.74, F at 2.77 Å. The tries that converged had saddles at 1.454, 1.457 and 1.456 eV.

| Path (Å) | x | y | z | Energy (eV) |
| --- | --- | --- | --- | --- |
| 0.00 | 0.491 | 0.950 | 0.597 | 0.568 |
| 0.54 | 0.524 | 0.936 | 0.594 | 0.606 |
| 1.07 | 0.559 | 0.892 | 0.591 | 0.901 |
| 1.58 | 0.574 | 0.820 | 0.589 | 1.309 |
| 2.09 | 0.595 | 0.750 | 0.588 | 1.454 |
| 2.81 | 0.643 | 0.679 | 0.586 | 1.216 |
| 3.53 | 0.728 | 0.702 | 0.572 | 1.109 |
| 4.24 | 0.802 | 0.723 | 0.558 | 0.598 |
| 4.95 | 0.847 | 0.724 | 0.553 | 0.481 |

Hop 28 takes the ion from the site of atom 22 in cell [0 0 0] to that of atom 7. At the highest image its neighbours are Fe at 1.91, F at 2.39, Fe at 2.42, F at 2.65, F at 2.80, F at 2.86 Å.

| Path (Å) | x | y | z | Energy (eV) |
| --- | --- | --- | --- | --- |
| 0.00 | 0.672 | 0.753 | 0.462 | 0.572 |
| 0.73 | 0.650 | 0.730 | 0.470 | 0.628 |
| 1.46 | 0.631 | 0.686 | 0.484 | 1.086 |
| 2.19 | 0.646 | 0.637 | 0.502 | 1.776 |
| 2.93 | 0.603 | 0.547 | 0.518 | 1.820 |
| 3.60 | 0.507 | 0.445 | 0.523 | 1.572 |
| 4.28 | 0.417 | 0.344 | 0.526 | 0.981 |
| 4.96 | 0.360 | 0.277 | 0.533 | 0.613 |
| 5.63 | 0.329 | 0.247 | 0.538 | 0.571 |

Hop 29 takes the ion from the site of atom 30 in cell [1 0 0] to that of atom 23. At the highest image its neighbours are Fe at 1.87, F at 2.44, Fe at 2.52, F at 2.87, F at 2.92, F at 3.07 Å. The tries that converged had saddles at 1.639, 1.640 and 1.639 eV.

| Path (Å) | x | y | z | Energy (eV) |
| --- | --- | --- | --- | --- |
| 0.00 | 1.475 | 0.973 | 0.599 | 0.569 |
| 1.28 | 1.337 | 0.908 | 0.595 | 0.977 |
| 2.56 | 1.128 | 0.750 | 0.591 | 1.639 |
| 3.83 | 1.038 | 0.693 | 0.585 | 1.039 |
| 5.11 | 0.923 | 0.712 | 0.561 | 0.374 |
| 6.40 | 0.840 | 0.719 | 0.553 | 0.011 |
| 7.71 | 0.849 | 0.717 | 0.554 | 0.487 |
| 9.02 | 0.853 | 0.720 | 0.554 | 0.511 |
| 10.34 | 0.834 | 0.731 | 0.552 | 0.482 |

Hop 30 takes the ion from the site of atom 20 in cell [0 1 0] to that of atom 6. At the highest image its neighbours are Fe at 2.00, Fe at 2.13, F at 2.35, F at 2.58, F at 2.75, F at 2.86 Å.

| Path (Å) | x | y | z | Energy (eV) |
| --- | --- | --- | --- | --- |
| 0.00 | 0.815 | 1.207 | 0.523 | 0.623 |
| 0.67 | 0.762 | 1.154 | 0.520 | 0.720 |
| 1.35 | 0.692 | 1.076 | 0.512 | 1.295 |
| 2.02 | 0.631 | 0.988 | 0.499 | 1.934 |
| 2.69 | 0.551 | 0.900 | 0.487 | 1.960 |
| 3.36 | 0.436 | 0.865 | 0.485 | 1.798 |
| 4.02 | 0.330 | 0.851 | 0.482 | 1.221 |
| 4.67 | 0.243 | 0.827 | 0.479 | 0.712 |
| 5.33 | 0.185 | 0.792 | 0.477 | 0.623 |

Hop 31 takes the ion from the site of atom 30 in cell [0 0 0] to that of atom 6. At the highest image its neighbours are Fe at 1.91, Fe at 2.34, F at 2.36, F at 2.51, F at 2.52, F at 2.89 Å.

| Path (Å) | x | y | z | Energy (eV) |
| --- | --- | --- | --- | --- |
| 0.00 | 0.471 | 0.966 | 0.600 | 0.623 |
| 0.59 | 0.453 | 0.958 | 0.595 | 0.684 |
| 1.18 | 0.419 | 0.951 | 0.584 | 1.142 |
| 1.77 | 0.390 | 0.966 | 0.570 | 2.002 |
| 2.35 | 0.351 | 0.980 | 0.555 | 2.326 |
| 3.23 | 0.321 | 0.979 | 0.529 | 2.228 |
| 4.11 | 0.266 | 0.899 | 0.506 | 1.813 |
| 4.97 | 0.223 | 0.831 | 0.486 | 0.728 |
| 5.83 | 0.186 | 0.792 | 0.477 | 0.481 |

Hop 32 takes the ion from the site of atom 15 in cell [−1 0 0] to that of atom 9. At the highest image its neighbours are Fe at 1.84, F at 2.45, F at 2.53, F at 2.75, Fe at 2.82, F at 3.15 Å. The tries that converged had saddles at 1.592, 1.592 and 1.592 eV.

| Path (Å) | x | y | z | Energy (eV) |
| --- | --- | --- | --- | --- |
| 0.00 | -0.192 | 0.066 | 0.822 | 0.592 |
| 0.79 | -0.142 | 0.109 | 0.828 | 0.712 |
| 1.58 | -0.080 | 0.164 | 0.847 | 1.280 |
| 2.38 | -0.031 | 0.218 | 0.871 | 1.592 |
| 3.12 | 0.014 | 0.292 | 0.891 | 1.241 |
| 3.84 | 0.014 | 0.315 | 0.911 | 0.959 |
| 4.55 | 0.054 | 0.295 | 0.929 | 0.726 |
| 5.25 | 0.092 | 0.275 | 0.942 | 0.137 |
| 5.94 | 0.118 | 0.267 | 0.948 | 0.002 |

Hop 33 takes the ion from the site of atom 12 in cell [0 −1 0] to that of atom 8. At the highest image its neighbours are Fe at 1.85, F at 2.44, F at 2.63, O at 2.63, Pd at 2.76, Fe at 2.83 Å. The tries that converged had saddles at 1.526, 1.525 and 1.526 eV.

| Path (Å) | x | y | z | Energy (eV) |
| --- | --- | --- | --- | --- |
| 0.00 | 0.487 | -0.446 | 0.369 | 0.002 |
| 0.87 | 0.512 | -0.397 | 0.369 | 0.160 |
| 1.73 | 0.534 | -0.296 | 0.367 | 0.993 |
| 2.59 | 0.543 | -0.166 | 0.364 | 1.157 |
| 3.48 | 0.487 | -0.155 | 0.358 | 1.241 |
| 4.38 | 0.428 | -0.106 | 0.339 | 1.525 |
| 5.19 | 0.345 | -0.049 | 0.329 | 1.202 |
| 6.00 | 0.278 | 0.013 | 0.323 | 0.662 |
| 6.80 | 0.248 | 0.066 | 0.322 | 0.509 |

Hop 34 takes the ion from the site of atom 7 in cell [0 0 0] to that of atom 6. At the highest image its neighbours are Fe at 1.93, Fe at 2.12, F at 2.37, F at 2.45, F at 2.53, F at 3.02 Å. The tries that converged had saddles at 2.196, 2.200 and 2.198 eV.

| Path (Å) | x | y | z | Energy (eV) |
| --- | --- | --- | --- | --- |
| 0.00 | 0.334 | 0.250 | 0.537 | 0.624 |
| 0.77 | 0.339 | 0.278 | 0.530 | 0.755 |
| 1.54 | 0.310 | 0.332 | 0.517 | 1.605 |
| 2.31 | 0.271 | 0.393 | 0.501 | 2.124 |
| 3.06 | 0.221 | 0.468 | 0.492 | 2.196 |
| 3.77 | 0.219 | 0.573 | 0.490 | 2.063 |
| 4.49 | 0.202 | 0.670 | 0.486 | 1.498 |
| 5.22 | 0.185 | 0.754 | 0.481 | 0.731 |
| 5.95 | 0.191 | 0.800 | 0.477 | 0.570 |

Hop 37 takes the ion from the site of atom 32 in cell [1 1 0] to that of atom 14. At the highest image its neighbours are Fe at 1.87, F at 2.38, Fe at 2.40, F at 2.52, F at 2.53, F at 2.97 Å. The tries that converged had saddles at 2.024 and 2.024 eV.

| Path (Å) | x | y | z | Energy (eV) |
| --- | --- | --- | --- | --- |
| 0.00 | 1.427 | 1.443 | 0.112 | 0.590 |
| 0.78 | 1.380 | 1.397 | 0.105 | 0.789 |
| 1.57 | 1.327 | 1.298 | 0.093 | 1.637 |
| 2.37 | 1.265 | 1.195 | 0.078 | 2.024 |
| 3.07 | 1.211 | 1.088 | 0.066 | 1.937 |
| 3.78 | 1.107 | 0.979 | 0.063 | 1.905 |
| 4.50 | 1.009 | 0.867 | 0.060 | 1.368 |
| 5.23 | 0.926 | 0.767 | 0.056 | 0.601 |
| 5.97 | 0.884 | 0.731 | 0.053 | 0.454 |

Hop 38 takes the ion from the site of atom 16 in cell [0 0 0] to that of atom 5. At the highest image its neighbours are Fe at 1.91, Fe at 1.94, F at 2.38, F at 2.45, F at 2.59, F at 2.84 Å.

| Path (Å) | x | y | z | Energy (eV) |
| --- | --- | --- | --- | --- |
| 0.00 | 0.945 | 0.423 | 0.140 | 0.630 |
| 1.16 | 0.818 | 0.278 | 0.144 | 1.530 |
| 2.32 | 0.686 | 0.138 | 0.142 | 2.149 |
| 3.47 | 0.634 | 0.110 | 0.134 | 2.808 |
| 4.62 | 0.550 | 0.086 | 0.126 | 3.086 |
| 6.04 | 0.418 | 0.014 | 0.099 | 2.732 |
| 7.46 | 0.359 | -0.038 | 0.083 | 1.728 |
| 8.88 | 0.331 | 0.061 | 0.048 | 0.943 |
| 10.30 | 0.380 | 0.186 | 0.020 | 0.496 |

Hop 39 takes the ion from the site of atom 26 in cell [−1 −1 −1] to that of atom 5. At the highest image its neighbours are Fe at 1.80, F at 2.36, F at 2.51, F at 2.80, F at 2.90, F at 2.96 Å.

| Path (Å) | x | y | z | Energy (eV) |
| --- | --- | --- | --- | --- |
| 0.00 | -0.435 | -0.229 | -0.022 | 0.629 |
| 1.25 | -0.422 | -0.226 | -0.029 | 1.007 |
| 2.50 | -0.365 | -0.183 | -0.039 | 1.533 |
| 3.75 | -0.201 | -0.104 | -0.056 | 2.649 |
| 5.00 | 0.035 | 0.027 | -0.059 | 3.505 |
| 6.72 | 0.251 | 0.277 | -0.039 | 2.495 |
| 8.45 | 0.329 | 0.337 | -0.022 | 2.113 |
| 10.21 | 0.438 | 0.290 | 0.014 | 1.450 |
| 11.96 | 0.435 | 0.229 | 0.022 | 0.630 |

Hop 40 takes the ion from the site of atom 19 in cell [0 1 0] to that of atom 9. At the highest image its neighbours are Fe at 1.81, F at 2.32, F at 2.60, Fe at 2.74, F at 2.82, F at 2.83 Å.

| Path (Å) | x | y | z | Energy (eV) |
| --- | --- | --- | --- | --- |
| 0.00 | 0.514 | 1.089 | 0.898 | 0.588 |
| 0.99 | 0.508 | 1.033 | 0.893 | 0.839 |
| 1.99 | 0.467 | 0.964 | 0.884 | 1.553 |
| 2.99 | 0.405 | 0.859 | 0.873 | 2.278 |
| 3.98 | 0.288 | 0.681 | 0.869 | 3.353 |
| 5.22 | 0.108 | 0.479 | 0.883 | 2.385 |
| 6.44 | 0.012 | 0.351 | 0.903 | 1.776 |
| 7.66 | 0.028 | 0.288 | 0.925 | 1.333 |
| 8.89 | 0.088 | 0.236 | 0.947 | 0.490 |

Hop 41 takes the ion from the site of atom 25 in cell [1 1 0] to that of atom 23. At the highest image its neighbours are Fe at 1.83, F at 2.47, F at 2.61, Fe at 2.63, F at 2.78, F at 2.87 Å.

| Path (Å) | x | y | z | Energy (eV) |
| --- | --- | --- | --- | --- |
| 0.00 | 1.174 | 1.286 | 0.438 | 0.567 |
| 1.16 | 1.124 | 1.262 | 0.434 | 1.142 |
| 2.31 | 1.053 | 1.204 | 0.431 | 2.344 |
| 3.45 | 0.883 | 1.012 | 0.431 | 3.215 |
| 5.29 | 0.702 | 0.801 | 0.460 | 2.730 |
| 7.11 | 0.626 | 0.723 | 0.480 | 2.404 |
| 8.90 | 0.702 | 0.646 | 0.529 | 2.369 |
| 10.69 | 0.748 | 0.675 | 0.547 | 1.773 |
| 12.47 | 0.826 | 0.713 | 0.562 | 0.568 |

Hop 42 takes the ion from the site of atom 28 in cell [1 −1 0] to that of atom 16. At the highest image its neighbours are Fe at 1.93, Pd at 2.31, F at 2.52, O at 2.66, Pd at 2.83, Pd at 2.96 Å. The tries that converged had saddles at 1.621 and 1.668 eV.

| Path (Å) | x | y | z | Energy (eV) |
| --- | --- | --- | --- | --- |
| 0.00 | 1.194 | -0.064 | 0.179 | 0.498 |
| 1.26 | 1.196 | -0.061 | 0.179 | 0.742 |
| 2.53 | 1.194 | -0.064 | 0.178 | 0.045 |
| 3.80 | 1.180 | 0.026 | 0.176 | 0.469 |
| 5.07 | 1.136 | 0.185 | 0.175 | 0.971 |
| 6.33 | 1.103 | 0.217 | 0.172 | 1.621 |
| 7.39 | 1.014 | 0.282 | 0.160 | 1.254 |
| 8.45 | 0.944 | 0.361 | 0.138 | 0.396 |
| 9.51 | 0.929 | 0.446 | 0.131 | 0.005 |

Hop 43 takes the ion from the site of atom 18 in cell [0 0 0] to that of atom 8. At the highest image its neighbours are Fe at 1.92, Fe at 1.96, F at 2.39, F at 2.50, F at 2.50, F at 2.52 Å. The tries that converged had saddles at 2.039, 2.346 and 1.948 eV.

| Path (Å) | x | y | z | Energy (eV) |
| --- | --- | --- | --- | --- |
| 0.00 | 1.012 | 0.597 | 0.391 | 0.001 |
| 1.07 | 0.933 | 0.536 | 0.392 | 0.177 |
| 2.15 | 0.775 | 0.500 | 0.396 | 1.248 |
| 3.22 | 0.606 | 0.455 | 0.403 | 1.797 |
| 4.30 | 0.496 | 0.405 | 0.402 | 1.948 |
| 5.74 | 0.316 | 0.328 | 0.389 | 1.761 |
| 7.20 | 0.177 | 0.247 | 0.372 | 1.513 |
| 8.66 | 0.060 | 0.077 | 0.351 | 0.970 |
| 10.13 | 0.153 | 0.011 | 0.321 | 0.456 |

Hop 44 takes the ion from the site of atom 28 in cell [0 −1 0] to that of atom 8. At the highest image its neighbours are Pd at 2.00, Pd at 2.29, Pd at 2.37, Fe at 2.68, O at 2.78, Pd at 2.82 Å. The tries that converged had saddles at 2.070, 2.071 and 2.334 eV.

| Path (Å) | x | y | z | Energy (eV) |
| --- | --- | --- | --- | --- |
| 0.00 | 0.212 | -0.060 | 0.172 | 0.000 |
| 1.20 | 0.220 | -0.059 | 0.190 | 0.336 |
| 2.40 | 0.208 | 0.043 | 0.220 | 1.696 |
| 3.61 | 0.212 | 0.105 | 0.251 | 1.839 |
| 4.83 | 0.280 | 0.176 | 0.281 | 2.070 |
| 5.86 | 0.331 | 0.208 | 0.308 | 1.577 |
| 6.89 | 0.311 | 0.230 | 0.323 | 1.041 |
| 7.91 | 0.269 | 0.166 | 0.331 | 0.223 |
| 8.93 | 0.272 | 0.061 | 0.328 | 0.004 |

Hop 45 takes the ion from the site of atom 30 in cell [0 0 0] to that of atom 7. At the highest image its neighbours are Fe at 1.84, F at 2.47, Fe at 2.49, F at 2.50, F at 2.54, F at 2.83 Å. The tries that converged had saddles at 2.102, 2.102 and 2.101 eV.

| Path (Å) | x | y | z | Energy (eV) |
| --- | --- | --- | --- | --- |
| 0.00 | 0.469 | 0.971 | 0.601 | 0.570 |
| 0.62 | 0.474 | 0.938 | 0.596 | 0.654 |
| 1.24 | 0.468 | 0.856 | 0.590 | 1.228 |
| 1.87 | 0.456 | 0.757 | 0.585 | 1.818 |
| 2.50 | 0.456 | 0.659 | 0.582 | 2.101 |
| 3.30 | 0.432 | 0.520 | 0.575 | 1.798 |
| 4.12 | 0.380 | 0.396 | 0.561 | 1.495 |
| 4.93 | 0.335 | 0.291 | 0.547 | 0.711 |
| 5.75 | 0.333 | 0.246 | 0.539 | 0.482 |

Hop 47 takes the ion from the site of atom 11 in cell [0 0 0] to that of atom 6. At the highest image its neighbours are Fe at 1.84, F at 2.39, F at 2.48, Fe at 2.59, F at 2.67, F at 2.71 Å.

| Path (Å) | x | y | z | Energy (eV) |
| --- | --- | --- | --- | --- |
| 0.00 | 0.017 | 0.446 | 0.611 | 0.624 |
| 0.77 | 0.036 | 0.491 | 0.606 | 0.709 |
| 1.55 | 0.063 | 0.554 | 0.592 | 1.205 |
| 2.34 | 0.058 | 0.593 | 0.573 | 2.044 |
| 3.14 | 0.046 | 0.646 | 0.551 | 2.397 |
| 4.00 | 0.029 | 0.690 | 0.527 | 2.136 |
| 4.87 | 0.097 | 0.732 | 0.504 | 1.744 |
| 5.75 | 0.154 | 0.764 | 0.485 | 0.670 |
| 6.63 | 0.186 | 0.794 | 0.476 | 0.456 |

Hop 48 takes the ion from the site of atom 30 in cell [0 0 0] to that of atom 22. At the highest image its neighbours are Fe at 1.86, F at 2.35, Fe at 2.41, F at 2.48, F at 2.60, F at 2.64 Å.

| Path (Å) | x | y | z | Energy (eV) |
| --- | --- | --- | --- | --- |
| 0.00 | 0.471 | 0.967 | 0.600 | 0.568 |
| 0.86 | 0.525 | 0.956 | 0.590 | 0.814 |
| 1.73 | 0.586 | 0.967 | 0.571 | 2.002 |
| 2.61 | 0.647 | 0.985 | 0.547 | 2.508 |
| 3.51 | 0.641 | 0.962 | 0.522 | 2.649 |
| 4.26 | 0.627 | 0.894 | 0.502 | 2.196 |
| 5.02 | 0.619 | 0.832 | 0.483 | 1.223 |
| 5.80 | 0.641 | 0.780 | 0.471 | 0.641 |
| 6.59 | 0.667 | 0.749 | 0.463 | 0.481 |

A hop's forward barrier is its saddle less its start, and its backward one the saddle less its end. The last column is the furthest that any other atom ends from where it began, which is large when the hop rearranges its surroundings.

| Hop | Length (Å) | Start (eV) | Saddle (eV) | End (eV) | Forward (eV) | Back (eV) | Steps | Others move (Å) |
| --- | --- | --- | --- | --- | --- | --- | --- | --- |
| 1 | 2.62 | 0.489 | 1.022 | 0.495 | 0.533 | 0.527 | 68 | 0.42 |
| 2 | 2.64 | 0.001 | 0.643 | 0.483 | 0.642 | 0.161 | 49 | 0.33 |
| 3 | 2.66 | 0.569 | 1.166 | 0.482 | 0.597 | 0.684 | 65 | 0.37 |
| 4 | 2.66 | 0.003 | 0.768 | 0.493 | 0.765 | 0.275 | 59 | 0.45 |
| 5 | 2.68 | 0.571 | 1.139 | 0.569 | 0.568 | 0.569 | 68 | 0.42 |
| 6 | 2.68 | 0.624 | 1.171 | 0.569 | 0.547 | 0.603 | 70 | 0.41 |
| 7 | 2.69 | 0.623 | 1.125 | 0.481 | 0.502 | 0.643 | 71 | 0.38 |
| 8 | 2.71 | 0.574 | 1.229 | 0.630 | 0.655 | 0.599 | 69 | 0.38 |
| 9 | 2.71 | 0.457 | 1.055 | 0.623 | 0.598 | 0.432 | 79 | 0.56 |
| 10 | 2.72 | 0.590 | 1.036 | 0.457 | 0.446 | 0.578 | 73 | 0.56 |
| 11 | 2.72 | 0.496 | 1.158 | 0.574 | 0.662 | 0.584 | 67 | 0.48 |
| 12 | 2.72 | 0.455 | 1.088 | 0.483 | 0.633 | 0.605 | 53 | 0.66 |
| 13 | 2.72 | 0.454 | 1.181 | 0.495 | 0.727 | 0.686 | 67 | 0.69 |
| 14 | 2.73 | 0.571 | 1.114 | 0.568 | 0.543 | 0.546 | 53 | 0.45 |
| 15 | 2.74 | 0.571 | 1.192 | 0.624 | 0.622 | 0.569 | 71 | 0.41 |
| 16 | 2.74 | 0.593 | 0.987 | 0.496 | 0.394 | 0.491 | 52 | 0.66 |
| 17 | 2.74 | 0.507 | 1.110 | 0.456 | 0.604 | 0.654 | 64 | 0.54 |
| 18 | 2.75 | 0.628 | 1.202 | 0.575 | 0.574 | 0.627 | 69 | 0.38 |
| 19 | 2.80 | 0.571 | 1.228 | 0.570 | 0.657 | 0.658 | 63 | 0.43 |
| 20 | 2.81 | 0.629 | 1.248 | 0.589 | 0.619 | 0.659 | 71 | 0.46 |
| 21 | 2.82 | 0.457 | 1.263 | 0.479 | 0.805 | 0.784 | 92 | 0.51 |
| 22 | 2.90 | 0.590 | 1.404 | 0.629 | 0.814 | 0.774 | 78 | 0.46 |
| 23 | 3.04 | 0.002 | 1.385 | 0.454 | 1.384 | 0.932 | 107 | 0.52 |
| 24 | 3.11 | 0.508 | 1.579 | 0.483 | 1.071 | 1.096 | 88 | 0.62 |
| 25 | 3.13 | 0.630 | 1.690 | 0.629 | 1.060 | 1.060 | 314 | 0.41 |
| 26 | 3.14 | 0.576 | 1.541 | 0.453 | 0.965 | 1.088 | 106 | 0.53 |
| 27 | 3.15 | 0.568 | 1.454 | 0.481 | 0.886 | 0.973 | 69 | 0.39 |
| 28 | 3.20 | 0.572 | 1.820 | 0.571 | 1.249 | 1.250 | 228 | 0.32 |
| 29 | 3.21 | 0.569 | 1.639 | 0.482 | 1.071 | 1.158 | 232 | 0.36 |
| 30 | 3.22 | 0.623 | 1.960 | 0.623 | 1.337 | 1.336 | 43 | 0.33 |
| 31 | 3.61 | 0.623 | 2.326 | 0.481 | 1.702 | 1.845 | 94 | 0.33 |
| 32 | 3.71 | 0.592 | 1.592 | 0.002 | 1.000 | 1.590 | 63 | 0.35 |
| 33 | 3.79 | 0.002 | 1.525 | 0.509 | 1.523 | 1.015 | 81 | 0.44 |
| 34 | 3.82 | 0.624 | 2.196 | 0.570 | 1.572 | 1.626 | 67 | 0.33 |
| 35 | 3.85 | did not converge |  |  |  |  |  |  |
| 36 | 3.85 | did not converge |  |  |  |  |  |  |
| 37 | 3.86 | 0.590 | 2.024 | 0.454 | 1.434 | 1.570 | 103 | 0.54 |
| 38 | 3.87 | 0.630 | 3.086 | 0.496 | 2.456 | 2.590 | 143 | 0.60 |
| 39 | 3.87 | 0.629 | 3.505 | 0.630 | 2.876 | 2.875 | 226 | 0.54 |
| 40 | 3.88 | 0.588 | 3.353 | 0.490 | 2.765 | 2.863 | 101 | 0.56 |
| 41 | 3.90 | 0.567 | 3.215 | 0.568 | 2.647 | 2.647 | 177 | 0.70 |
| 42 | 3.91 | 0.498 | 1.621 | 0.005 | 1.123 | 1.616 | 235 | 0.49 |
| 43 | 3.92 | 0.001 | 1.948 | 0.456 | 1.946 | 1.492 | 172 | 0.80 |
| 44 | 3.96 | 0.000 | 2.070 | 0.004 | 2.070 | 2.066 | 135 | 0.46 |
| 45 | 3.96 | 0.570 | 2.101 | 0.482 | 1.531 | 1.619 | 94 | 0.34 |
| 46 | 4.04 | did not converge |  |  |  |  |  |  |
| 47 | 4.08 | 0.624 | 2.397 | 0.456 | 1.773 | 1.941 | 84 | 0.54 |
| 48 | 4.23 | 0.568 | 2.649 | 0.481 | 2.081 | 2.168 | 127 | 0.33 |

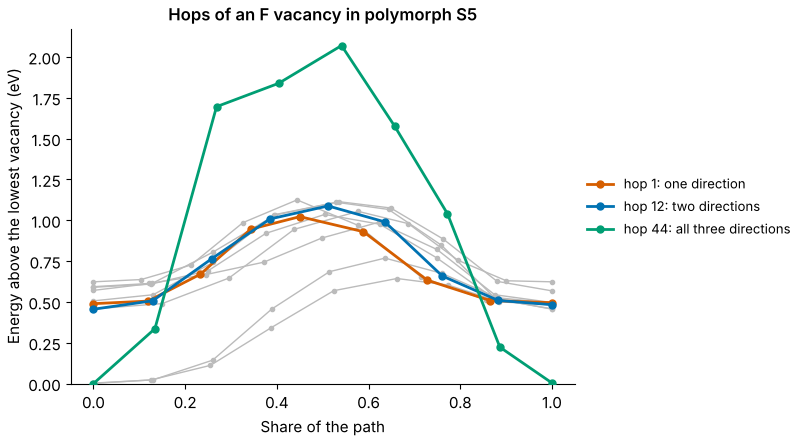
The energy along the ten lowest hops of an F vacancy in polymorph S5, and 1 more that opens a way across, with a point for each image of the band. The coloured ones are those that first open a way across the crystal.

The ends also give a vacancy's energy on each kind of site. Where the lowest and highest differ, the vacancy can relax in more than one way.

| Atoms | Lowest end (eV) | Highest end (eV) |
| --- | --- | --- |
| 8, 15, 28 and 31 | 0.000 | 0.005 |
| 11, 18, 24 and 32 | 0.453 | 0.457 |
| 10, 19, 29 and 30 | 0.479 | 0.490 |
| 12, 16, 17 and 27 | 0.493 | 0.509 |
| 9, 14, 23 and 25 | 0.567 | 0.593 |
| 7, 13, 21 and 22 | 0.568 | 0.576 |
| 5, 6, 20 and 26 | 0.623 | 0.630 |

An easy hop may only rattle a vacancy between two sites. So the hops and their copies under the symmetry were added in order of their saddles, until they joined a site to its own image in another cell. That saddle, measured from the lowest vacancy, is the barrier to crossing the crystal.

| Crosses | Barrier (eV) | Set by hop |
| --- | --- | --- |
| along [0 1 0] | 1.022 | 1 |
| within the (0 0 1) planes | 1.088 | 12 |
| in all three directions | 2.070 | 44 |

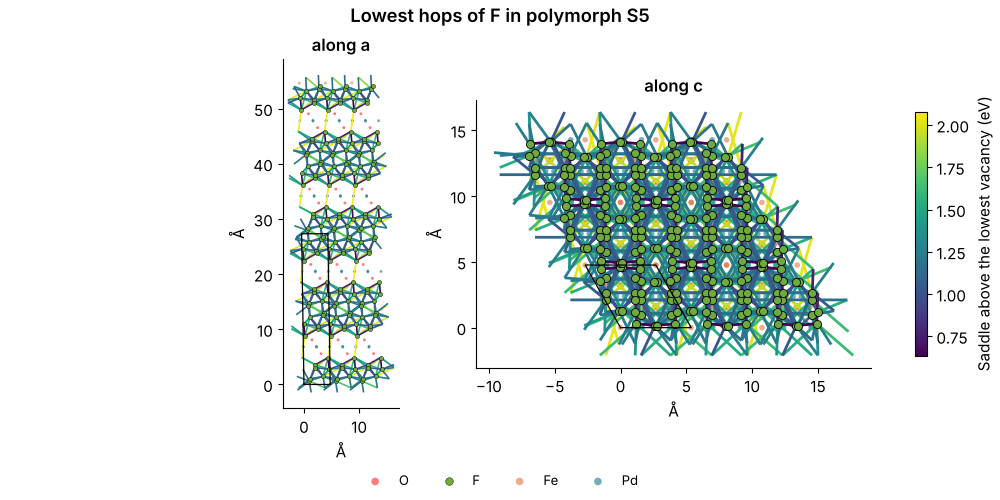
The F sites of polymorph S5 (outlined) and the hops between them whose saddles lie at most 2.07 eV above the lowest vacancy, drawn as straight lines and coloured by that height. They cross the crystal in all three directions. The black outline is the smallest cell (a, b, c = 5.37, 5.46, 27.32 Å; α, β, γ = 91°, 90°, 119°), whose axes needn't be the conventional cell's. Hops that overlap in projection may lie at different depths.

A vacancy's strain and charge reach its images, so the limiting hops were found again in 4×4×1 cells (800 sites, 18.7 Å wide). The largest of the changes in a hop's forward barrier, its backward barrier and its saddle's height above the band's lowest point is taken as the error, or 0.01 eV if it's less.

| Hop | The band's energies in the larger box (eV) | Forward and back there (eV) | In the first box (eV) |
| --- | --- | --- | --- |
| 1 | 0.000, 0.021, 0.184, 0.455, 0.543, 0.465, 0.176, 0.029, 0.012 | 0.543, 0.530 | 0.533, 0.527 |
| 12 | 0.000, 0.052, 0.300, 0.549, 0.638, 0.557, 0.234, 0.058, 0.023 | 0.638, 0.615 | 0.633, 0.605 |
| 44 | 0.000, 0.401, 1.427, 2.074, 1.884, 1.835, 1.350, 0.161, -0.003 | 2.074, 2.077 | 2.070, 2.066 |

An F vacancy crosses the crystal along [0 1 0] over 1.02 ± 0.01 eV, within the (0 0 1) planes over 1.09 ± 0.01 eV and in all three directions over 2.07 ± 0.01 eV. The error is the change in the limiting hop's own barrier in a larger box,
  though a way in more directions may need an earlier row's hop too, and share its error. It leaves out any change in that hop's height above the lowest vacancy, and the potential's own error. Of the 48 bands, 3 did not converge and are left out, so an easier way may exist.

With no vacancies put in, no diffusion of F through the framework was resolved in 40 ps at up to 1225 K.

No run with vacancies was made.

In the bands of F the potential warned, for 68% of the configurations, that its answers are less reliable.

